# Simulated properties of YScAl16Hg2O28, polymorph F2 (part 1 of 4)

The nominal charges in YScAl16Hg2O28 are Y +3, Sc +3, Al +3, Hg +1 and O -2. A structure search gave the polymorphs and their orderings their names. “The learned potential” is the interatomic potential of that search. PET-MAD and PET-OMat are open learned potentials, and are named wherever they're used. These logs supplement a report on the compound, whose other calculations supply the inputs that aren't derived here.

F2-1, one ordering of polymorph F2, as relaxed in r²SCAN+rVV10 with no U, in fractional coordinates:
P1; a 7.205, b 7.412, c 9.606, α 96.9, β 96.7, γ 97.3
Y 0.090 0.189 0.506
Sc 0.111 0.690 0.456
Al 0.144 0.962 0.772
Al 0.535 0.123 0.981
Al 0.075 0.645 0.165
Al 0.700 0.524 0.233
Al 0.400 0.745 0.954
Al 0.801 0.860 0.946
Al 0.337 0.398 0.224
Al 0.941 0.272 0.186
Al 0.670 0.484 0.948
Al 0.012 0.573 0.765
Al 0.595 0.190 0.423
Al 0.214 0.027 0.194
Al 0.827 0.196 0.764
Al 0.249 0.343 0.939
Al 0.824 0.922 0.226
Al 0.461 0.786 0.237
Hg 0.566 0.868 0.601
Hg 0.474 0.524 0.611
O 0.471 0.308 0.879
O 0.126 0.922 0.589
O 0.253 0.801 0.099
O 0.057 0.870 0.297
O 0.355 0.938 0.867
O 0.941 0.512 0.290
O 0.851 0.675 0.068
O 0.716 0.050 0.865
O 0.598 0.679 0.872
O 0.483 0.557 0.111
O 0.414 0.244 0.547
O 0.604 0.920 0.085
O 0.293 0.626 0.312
O 0.114 0.415 0.086
O 0.965 0.800 0.816
O 0.049 0.501 0.589
O 0.725 0.323 0.085
O 0.561 0.387 0.333
O 0.827 0.428 0.816
O 0.168 0.244 0.297
O 0.340 0.188 0.086
O 0.226 0.555 0.866
O 0.761 0.138 0.580
O 0.962 0.033 0.093
O 0.818 0.147 0.323
O 0.079 0.186 0.801
O 0.693 0.759 0.315
O 0.430 0.005 0.322
Y has 6 O at 2.21–2.55 Å; Sc has 5 O at 1.99–2.17 Å; Al has 4 to 6 O at 1.72–2.12 Å (uncounted ones from 2.14); Hg has 1 or 2 O at 2.07–2.76 Å (uncounted ones from 2.63).
By those neighbours, no two Y share an anion; no two Sc share an anion; the Al polyhedra share corners and edges with one another and form a three-dimensional network; no two Hg share an anion. All the bonds between cations and anions together form a three-dimensional network.

A calculation below may use another cell or other axes, or relax the structure again.

## Charges and bonding of YScAl16Hg2O28 in polymorph F2

Values are for ordering F2-1 (P1) alone. It stands for 99% of this polymorph's weight at 300 K, which includes any orderings that have no DFT of their own.

Bader's analysis divides space at the surfaces across which the electron density has no gradient, so that each nucleus has a basin. The basins were found in the density of all electrons, rebuilt from the projector-augmented waves, with the weights of Yu and Trinkle in critic2. The smooth valence density was then added up in them, since a grid can't resolve the cusps at the nuclei.

The cell has 48 atoms, and these vectors in Å, which fix the axes x, y and z and all fractional coordinates: a₁ = (7.2049, 0.0022, -0.0114); a₂ = (-0.9495, 7.3514, 0.0041); a₃ = (-1.1097, -1.3065, 9.4514). The density is that of r²SCAN+rVV10 in VASP at 600 eV, on a 3×3×2 mesh of k-points, and is tabulated on a grid of 128×128×162 points.

```
       N       E                     dE             d eps       ncg     rms          rms(c)
DAV:   1    -0.550769382443E+03   -0.55077E+03   -0.10998E+01  5536   0.170E+01    0.602E+00
DAV:   2    -0.550666165167E+03    0.10322E+00   -0.66556E-01  6816   0.509E+00    0.531E+00
DAV:   3    -0.550651160486E+03    0.15005E-01   -0.13788E-01  6904   0.185E+00    0.256E+00
DAV:   4    -0.550650638209E+03    0.52228E-03   -0.34768E-02  6808   0.114E+00    0.806E-01
DAV:   5    -0.550649076992E+03    0.15612E-02   -0.74404E-03  6520   0.455E-01    0.211E-01
DAV:   6    -0.550649094262E+03   -0.17270E-04   -0.94935E-04  5392   0.174E-01    0.158E-01
DAV:   7    -0.550649059443E+03    0.34819E-04   -0.16048E-04  5600   0.949E-02    0.265E-02
DAV:   8    -0.550649052867E+03    0.65761E-05   -0.16205E-05  3184   0.367E-02
   1 F= -.55064905E+03 E0= -.55064905E+03  d E =-.602888E-45
```

This is critic2's table, with the atoms in order of atomic number. Volumes are in bohr³, each of 0.14818 Å³. The last column has the valence electrons in each basin, and the columns cp, ncp and mult, which label the sites, aren't used. Nor are Pop and Lap, the sums of the whole density and its Laplacian, which the cusps spoil.

```
* Integrated atomic properties
# Integrable properties 1 to 4
# Id   cp   ncp   Name  Z   mult     Volume            Pop             Lap          electrons
  1    1    1      O    8   --   9.21660091E+01  9.66102193E+00  2.73134507E-01  7.64662760E+00
  2    2    2      O    8   --   1.08182103E+02  9.52297113E+00  3.75058871E-01  7.50051186E+00
  3    3    3      O    8   --   8.05362866E+01  9.71062488E+00 -4.56575270E-02  7.68548120E+00
  4    4    4      O    8   --   8.24993738E+01  9.65460044E+00 -1.16689305E-01  7.61931044E+00
  5    5    5      O    8   --   9.41187447E+01  9.67022779E+00  7.82291534E-02  7.64937220E+00
  6    6    6      O    8   --   8.29556399E+01  9.62455278E+00 -6.64747530E-02  7.61028019E+00
  7    7    7      O    8   --   8.27330702E+01  9.72174791E+00  2.31427914E-02  7.68598165E+00
  8    8    8      O    8   --   8.89835492E+01  9.65456023E+00  1.94108402E-01  7.63293692E+00
  9    9    9      O    8   --   8.18583066E+01  9.64076329E+00  1.03849325E-01  7.61702142E+00
  10   10   10     O    8   --   7.78414967E+01  9.74192285E+00 -1.47047716E-01  7.70179795E+00
  11   11   11     O    8   --   9.66509761E+01  9.28054260E+00  1.11115614E+00  7.27360212E+00
  12   12   12     O    8   --   8.15328171E+01  9.72486485E+00 -2.60002462E-02  7.69329705E+00
  13   13   13     O    8   --   8.32105106E+01  9.60903056E+00  5.84237257E-02  7.60024026E+00
  14   14   14     O    8   --   8.37735418E+01  9.72285995E+00  2.87952049E-02  7.67963446E+00
  15   15   15     O    8   --   1.04638992E+02  9.69119172E+00  1.40801365E-01  7.67363744E+00
  16   16   16     O    8   --   1.18175838E+02  9.51726755E+00 -1.00329308E+00  7.51318876E+00
  17   17   17     O    8   --   8.41019735E+01  9.70135658E+00 -1.05775221E-01  7.67924564E+00
  18   18   18     O    8   --   9.65004371E+01  9.68664993E+00 -1.01157765E-01  7.65028189E+00
  19   19   19     O    8   --   9.80753613E+01  9.71519418E+00 -1.88623448E-01  7.66439812E+00
  20   20   20     O    8   --   7.92676330E+01  9.64652102E+00  4.11969203E-01  7.62618413E+00
  21   21   21     O    8   --   8.49808808E+01  9.71553746E+00 -1.20779402E-01  7.67939824E+00
  22   22   22     O    8   --   9.19232573E+01  9.74001885E+00 -2.56825449E-03  7.65694961E+00
  23   23   23     O    8   --   1.01397838E+02  9.53658421E+00 -3.73909037E-01  7.52091529E+00
  24   24   24     O    8   --   8.60050176E+01  9.75925311E+00 -7.91639869E-02  7.67747602E+00
  25   25   25     O    8   --   9.06508211E+01  9.64742459E+00  2.15736460E-01  7.63359845E+00
  26   26   26     O    8   --   1.00461810E+02  9.72739054E+00  1.35666792E-01  7.67329623E+00
  27   27   27     O    8   --   9.82175744E+01  9.70736494E+00  7.92120567E-01  7.65849770E+00
  28   28   28     O    8   --   9.08187251E+01  9.68126184E+00  4.00353974E-02  7.64000401E+00
  29   29   29     Al   13  --   2.41894425E+01  1.04938053E+01 -1.64559311E-01  5.24334453E-01
  30   30   30     Al   13  --   2.24003121E+01  1.04008160E+01  3.38510037E-02  4.81525315E-01
  31   31   31     Al   13  --   2.17404816E+01  1.03390111E+01  5.01967843E-02  4.95702248E-01
  32   32   32     Al   13  --   2.18993164E+01  1.03788091E+01  7.49617506E-02  5.01312706E-01
  33   33   33     Al   13  --   2.19213054E+01  1.03207995E+01 -2.45535212E-03  4.88655974E-01
  34   34   34     Al   13  --   2.23727429E+01  1.03923302E+01 -9.77130745E-02  4.81865333E-01
  35   35   35     Al   13  --   2.14883129E+01  1.04703242E+01  1.08597679E-01  4.92566749E-01
  36   36   36     Al   13  --   2.20852315E+01  1.03868255E+01  9.01759575E-03  4.88453994E-01
  37   37   37     Al   13  --   2.19412288E+01  1.04016005E+01 -2.98969301E-01  4.89899703E-01
  38   38   38     Al   13  --   2.47559965E+01  1.03990189E+01  2.67059188E-01  5.21130218E-01
  39   39   39     Al   13  --   2.52800327E+01  1.03474285E+01 -1.59905648E-01  4.90453440E-01
  40   40   40     Al   13  --   2.20763836E+01  1.02754432E+01  3.04873919E-02  4.86948973E-01
  41   41   41     Al   13  --   2.42659486E+01  1.06519088E+01  7.07320911E-01  5.19399451E-01
  42   42   42     Al   13  --   2.32113773E+01  1.07023165E+01 -7.18701713E-01  4.90490588E-01
  43   43   43     Al   13  --   2.18853586E+01  1.03311935E+01  2.65079560E-02  5.01520330E-01
  44   44   44     Al   13  --   2.15484345E+01  1.03464874E+01  2.08913813E-02  4.99887057E-01
  45   45   45     Sc   21  --   6.33236737E+01  1.88805180E+01 -9.89519329E-02  8.89294937E+00
  46   46   46     Y    39  --   8.76518590E+01  3.57773818E+01 -6.99890822E-01  8.71999620E+00
  47   47   47     Hg   80  --   1.65837571E+02  7.68334948E+01 -6.22908788E-01  1.95341001E+01
  48   48   48     Hg   80  --   1.55766626E+02  8.08515375E+01 -6.99238517E-02  1.93556396E+01
------------------------------------------------------------------------------------------------
  Sum                            3.37790022E+03  6.49394358E+02 -1.16259502E-11  2.77999999E+02
```

critic2 took 10.5 s, reading the grids included, with 16 threads (AMD EPYC).

The basins hold 278.000 of the cell's 278 valence electrons, and fill 500.55 of its 500.55 Å³. An atom's charge is the valence count that the calculation gives it, less the electrons N in its basin. Its radius is that of a sphere of the basin's volume.

| Site | Atoms | Fractional position | Valence | N | Charge (e) | Volume (Å³) | Radius (Å) |
| --- | --- | --- | --- | --- | --- | --- | --- |
| Y | 1 | 0.090 0.189 0.506 | 11 | 8.720 | +2.280 | 12.99 | 1.46 |
| Sc | 1 | 0.111 0.690 0.456 | 11 | 8.893 | +2.107 | 9.38 | 1.31 |
| Al1 | 1 | 0.144 0.962 0.772 | 3 | 0.524 | +2.476 | 3.58 | 0.95 |
| Al2 | 1 | 0.535 0.123 0.981 | 3 | 0.481 | +2.518 | 3.32 | 0.93 |
| Al3 | 1 | 0.075 0.645 0.165 | 3 | 0.496 | +2.504 | 3.22 | 0.92 |
| Al4 | 1 | 0.700 0.524 0.233 | 3 | 0.501 | +2.499 | 3.25 | 0.92 |
| Al5 | 1 | 0.400 0.745 0.954 | 3 | 0.489 | +2.511 | 3.25 | 0.92 |
| Al6 | 1 | 0.801 0.860 0.946 | 3 | 0.482 | +2.518 | 3.32 | 0.93 |
| Al7 | 1 | 0.337 0.398 0.224 | 3 | 0.493 | +2.507 | 3.18 | 0.91 |
| Al8 | 1 | 0.941 0.272 0.186 | 3 | 0.488 | +2.511 | 3.27 | 0.92 |
| Al9 | 1 | 0.670 0.484 0.948 | 3 | 0.490 | +2.510 | 3.25 | 0.92 |
| Al10 | 1 | 0.012 0.573 0.765 | 3 | 0.521 | +2.479 | 3.67 | 0.96 |
| Al11 | 1 | 0.595 0.190 0.423 | 3 | 0.490 | +2.510 | 3.75 | 0.96 |
| Al12 | 1 | 0.214 0.027 0.194 | 3 | 0.487 | +2.513 | 3.27 | 0.92 |
| Al13 | 1 | 0.827 0.196 0.764 | 3 | 0.519 | +2.481 | 3.60 | 0.95 |
| Al14 | 1 | 0.249 0.343 0.939 | 3 | 0.490 | +2.510 | 3.44 | 0.94 |
| Al15 | 1 | 0.824 0.922 0.226 | 3 | 0.501 | +2.498 | 3.24 | 0.92 |
| Al16 | 1 | 0.461 0.786 0.237 | 3 | 0.500 | +2.500 | 3.19 | 0.91 |
| Hg1 | 1 | 0.566 0.868 0.601 | 20 | 19.534 | +0.466 | 24.57 | 1.80 |
| Hg2 | 1 | 0.474 0.524 0.611 | 20 | 19.356 | +0.644 | 23.08 | 1.77 |
| O1 | 1 | 0.471 0.308 0.879 | 6 | 7.647 | -1.647 | 13.66 | 1.48 |
| O2 | 1 | 0.126 0.922 0.589 | 6 | 7.500 | -1.500 | 16.03 | 1.56 |
| O3 | 1 | 0.253 0.801 0.099 | 6 | 7.686 | -1.686 | 11.93 | 1.42 |
| O4 | 1 | 0.057 0.870 0.297 | 6 | 7.619 | -1.619 | 12.23 | 1.43 |
| O5 | 1 | 0.355 0.938 0.867 | 6 | 7.649 | -1.649 | 13.95 | 1.49 |
| O6 | 1 | 0.941 0.512 0.290 | 6 | 7.610 | -1.610 | 12.29 | 1.43 |
| O7 | 1 | 0.851 0.675 0.068 | 6 | 7.686 | -1.686 | 12.26 | 1.43 |
| O8 | 1 | 0.716 0.050 0.865 | 6 | 7.633 | -1.633 | 13.19 | 1.47 |
| O9 | 1 | 0.598 0.679 0.872 | 6 | 7.617 | -1.617 | 12.13 | 1.43 |
| O10 | 1 | 0.483 0.557 0.111 | 6 | 7.702 | -1.702 | 11.53 | 1.40 |
| O11 | 1 | 0.414 0.244 0.547 | 6 | 7.274 | -1.274 | 14.32 | 1.51 |
| O12 | 1 | 0.604 0.920 0.085 | 6 | 7.693 | -1.693 | 12.08 | 1.42 |
| O13 | 1 | 0.293 0.626 0.312 | 6 | 7.600 | -1.600 | 12.33 | 1.43 |
| O14 | 1 | 0.114 0.415 0.086 | 6 | 7.680 | -1.680 | 12.41 | 1.44 |
| O15 | 1 | 0.965 0.800 0.817 | 6 | 7.674 | -1.674 | 15.51 | 1.55 |
| O16 | 1 | 0.049 0.501 0.589 | 6 | 7.513 | -1.513 | 17.51 | 1.61 |
| O17 | 1 | 0.725 0.323 0.085 | 6 | 7.679 | -1.679 | 12.46 | 1.44 |
| O18 | 1 | 0.561 0.387 0.333 | 6 | 7.650 | -1.650 | 14.30 | 1.51 |
| O19 | 1 | 0.827 0.428 0.816 | 6 | 7.664 | -1.664 | 14.53 | 1.51 |
| O20 | 1 | 0.168 0.244 0.297 | 6 | 7.626 | -1.626 | 11.75 | 1.41 |
| O21 | 1 | 0.340 0.188 0.086 | 6 | 7.679 | -1.679 | 12.59 | 1.44 |
| O22 | 1 | 0.226 0.555 0.866 | 6 | 7.657 | -1.657 | 13.62 | 1.48 |
| O23 | 1 | 0.761 0.138 0.580 | 6 | 7.521 | -1.521 | 15.03 | 1.53 |
| O24 | 1 | 0.962 0.033 0.093 | 6 | 7.678 | -1.678 | 12.74 | 1.45 |
| O25 | 1 | 0.818 0.147 0.323 | 6 | 7.634 | -1.634 | 13.43 | 1.47 |
| O26 | 1 | 0.079 0.186 0.801 | 6 | 7.673 | -1.673 | 14.89 | 1.53 |
| O27 | 1 | 0.693 0.759 0.315 | 6 | 7.659 | -1.659 | 14.55 | 1.51 |
| O28 | 1 | 0.430 0.005 0.322 | 6 | 7.640 | -1.640 | 13.46 | 1.48 |

For an error bar the charges were found again in r²SCAN with lighter settings: 500 eV, a 2×2×1 mesh, a grid of 100×108×144 points and no rVV10.

```
* Integrated atomic properties
# Integrable properties 1 to 4
# Id   cp   ncp   Name  Z   mult     Volume            Pop             Lap          electrons
  1    1    1      O    8   --   9.21047089E+01  9.66917966E+00 -7.33791778E-01  7.64570996E+00
  2    2    2      O    8   --   1.08413556E+02  9.47455226E+00  3.98734432E-01  7.50073466E+00
  3    3    3      O    8   --   8.04729283E+01  9.68202455E+00 -4.60907449E-02  7.68427745E+00
  4    4    4      O    8   --   8.23575679E+01  9.65831043E+00 -9.71180765E-02  7.61860392E+00
  5    5    5      O    8   --   9.39473769E+01  9.64459504E+00  5.49655476E-02  7.64720885E+00
  6    6    6      O    8   --   8.26615706E+01  9.67115653E+00  7.82184079E-02  7.60845223E+00
  7    7    7      O    8   --   8.27295062E+01  9.83428728E+00  3.44730221E-01  7.68525789E+00
  8    8    8      O    8   --   8.89780688E+01  9.61325792E+00  2.60984530E-01  7.63201284E+00
  9    9    9      O    8   --   8.17597892E+01  9.63087894E+00  1.81754137E-01  7.61481223E+00
  10   10   10     O    8   --   7.77430772E+01  9.73966728E+00  1.39357806E-01  7.69982232E+00
  11   11   11     O    8   --   9.65186360E+01  9.24979870E+00  1.99620819E-01  7.27449357E+00
  12   12   12     O    8   --   8.14138806E+01  9.67929790E+00 -5.91077053E-02  7.69047740E+00
  13   13   13     O    8   --   8.31545150E+01  9.59908090E+00  2.10855324E-01  7.59951053E+00
  14   14   14     O    8   --   8.36818380E+01  9.67567401E+00  1.12485785E-01  7.67843924E+00
  15   15   15     O    8   --   1.04241036E+02  9.65079562E+00 -6.67399366E-01  7.67043761E+00
  16   16   16     O    8   --   1.18324181E+02  9.60874176E+00  8.22085644E-02  7.51346345E+00
  17   17   17     O    8   --   8.40474038E+01  9.69221852E+00  1.46580673E-02  7.67841054E+00
  18   18   18     O    8   --   9.64971133E+01  9.82337442E+00 -1.87439296E-01  7.64975486E+00
  19   19   19     O    8   --   9.76915132E+01  9.66371298E+00 -3.49331674E-01  7.66079643E+00
  20   20   20     O    8   --   7.92409704E+01  9.65231437E+00  8.19025630E-01  7.62614740E+00
  21   21   21     O    8   --   8.51008287E+01  9.72459951E+00  2.43954250E-01  7.68065587E+00
  22   22   22     O    8   --   9.17831632E+01  9.68137451E+00  1.30216179E-01  7.65486787E+00
  23   23   23     O    8   --   1.01038013E+02  9.55095051E+00 -7.74987106E-01  7.51855190E+00
  24   24   24     O    8   --   8.58664385E+01  9.67863785E+00 -1.03762206E-01  7.67565736E+00
  25   25   25     O    8   --   9.05043168E+01  9.66068242E+00 -6.76935409E-03  7.63199513E+00
  26   26   26     O    8   --   1.00253580E+02  9.73214497E+00 -7.02788294E-01  7.67003021E+00
  27   27   27     O    8   --   9.80670221E+01  9.69707240E+00 -7.37794573E-01  7.65715439E+00
  28   28   28     O    8   --   9.07732649E+01  9.65522638E+00 -2.03328201E-01  7.63814179E+00
  29   29   29     Al   13  --   2.44051120E+01  1.03642318E+01  6.74225880E-01  5.28479240E-01
  30   30   30     Al   13  --   2.24544162E+01  1.01773630E+01  2.56528477E-01  4.83100792E-01
  31   31   31     Al   13  --   2.17556625E+01  1.02423669E+01 -1.74258589E-02  4.96845835E-01
  32   32   32     Al   13  --   2.19095877E+01  1.02985898E+01  1.70581647E-02  5.02455610E-01
  33   33   33     Al   13  --   2.20261990E+01  1.03255812E+01  4.05398205E-02  4.91028793E-01
  34   34   34     Al   13  --   2.25571493E+01  1.07714224E+01 -7.14158128E-01  4.85212303E-01
  35   35   35     Al   13  --   2.15390334E+01  1.04378377E+01 -1.23478295E-01  4.94074089E-01
  36   36   36     Al   13  --   2.21556379E+01  1.03928024E+01 -7.70438974E-02  4.90144914E-01
  37   37   37     Al   13  --   2.21198528E+01  1.03984087E+01 -4.04348278E-01  4.93544187E-01
  38   38   38     Al   13  --   2.49875258E+01  1.06322281E+01  7.29783661E-01  5.24840337E-01
  39   39   39     Al   13  --   2.54265027E+01  1.01960034E+01 -3.30845046E-02  4.92736229E-01
  40   40   40     Al   13  --   2.21428797E+01  1.04575365E+01 -7.76471139E-02  4.88629432E-01
  41   41   41     Al   13  --   2.45959671E+01  1.05171750E+01  4.45233899E-01  5.24376003E-01
  42   42   42     Al   13  --   2.33998345E+01  1.08741093E+01  3.72037119E-01  4.93543594E-01
  43   43   43     Al   13  --   2.19744403E+01  1.01475612E+01 -3.48334064E-02  5.03883888E-01
  44   44   44     Al   13  --   2.15705671E+01  1.11663213E+01  8.71255249E-01  5.00947274E-01
  45   45   45     Sc   21  --   6.38861877E+01  1.84052872E+01 -1.46686324E-01  8.89487823E+00
  46   46   46     Y    39  --   8.77358669E+01  3.57937387E+01 -3.88028480E-01  8.71908693E+00
  47   47   47     Hg   80  --   1.65871202E+02  7.33983489E+01  2.30575291E-01  1.95324325E+01
  48   48   48     Hg   80  --   1.56020728E+02  7.37664344E+01 -2.22564600E-01  1.93538797E+01
------------------------------------------------------------------------------------------------
  Sum                            3.37790022E+03  6.39056956E+02  5.94405081E-12  2.77999998E+02
```

critic2 took 5.1 s, reading the grids included, with 16 threads (AMD EPYC).

Then they were found with those settings in the hybrid HSE06.

```
       N       E                     dE             d eps       ncg     rms          rms(c)
DAV:   1    -0.423061774090E+03   -0.42306E+03   -0.52238E+00  1672   0.107E+01    0.155E+01
DAV:   2    -0.423113113867E+03   -0.51340E-01   -0.55186E-01  2304   0.390E+00    0.208E+01
DAV:   3    -0.423096563373E+03    0.16550E-01   -0.67809E-02  2108   0.147E+00    0.168E+01
DAV:   4    -0.423091678849E+03    0.48845E-02   -0.17561E-02  2084   0.652E-01    0.128E+01
DAV:   5    -0.423089265738E+03    0.24131E-02   -0.17118E-03   812   0.331E-01    0.962E+00
DAV:   6    -0.423087906741E+03    0.13590E-02   -0.31379E-03  1024   0.357E-01    0.721E+00
DAV:   7    -0.423087155883E+03    0.75086E-03   -0.97790E-04   704   0.344E-01    0.540E+00
DAV:   8    -0.423086789395E+03    0.36649E-03   -0.17914E-03   804   0.336E-01    0.404E+00
DAV:   9    -0.423086583115E+03    0.20628E-03   -0.94720E-04   692   0.353E-01    0.302E+00
DAV:  10    -0.423086539820E+03    0.43295E-04   -0.15369E-03   748   0.305E-01    0.225E+00
DAV:  11    -0.423086523924E+03    0.15896E-04   -0.77664E-04   648   0.328E-01    0.168E+00
DAV:  12    -0.423086535894E+03   -0.11970E-04   -0.77672E-04   652   0.267E-01    0.125E+00
DAV:  13    -0.423086561874E+03   -0.25980E-04   -0.62554E-04   640   0.297E-01    0.930E-01
DAV:  14    -0.423086594657E+03   -0.32783E-04   -0.56842E-04   640   0.233E-01
   1 F= -.42308659E+03 E0= -.42308659E+03  d E =-.425896E-20
```

```
* Integrated atomic properties
# Integrable properties 1 to 4
# Id   cp   ncp   Name  Z   mult     Volume            Pop             Lap          electrons
  1    1    1      O    8   --   9.21475517E+01  9.66453843E+00 -7.31153649E-01  7.64125375E+00
  2    2    2      O    8   --   1.08823345E+02  9.49084803E+00  5.32741663E-01  7.51796009E+00
  3    3    3      O    8   --   8.04162514E+01  9.67587057E+00 -4.13840706E-02  7.67778055E+00
  4    4    4      O    8   --   8.23710025E+01  9.66053107E+00 -9.85272384E-02  7.62067714E+00
  5    5    5      O    8   --   9.38754233E+01  9.63955048E+00  6.50468280E-02  7.64251269E+00
  6    6    6      O    8   --   8.26455334E+01  9.67263651E+00  8.49865543E-02  7.60987700E+00
  7    7    7      O    8   --   8.26456477E+01  9.82839504E+00  3.74385033E-01  7.67903424E+00
  8    8    8      O    8   --   8.90095314E+01  9.60980668E+00  2.50742832E-01  7.62888855E+00
  9    9    9      O    8   --   8.18382473E+01  9.63093632E+00  1.66773171E-01  7.61501418E+00
  10   10   10     O    8   --   7.76759030E+01  9.73470879E+00  1.37703468E-01  7.69443816E+00
  11   11   11     O    8   --   9.71909321E+01  9.27083010E+00  2.83900989E-01  7.29613003E+00
  12   12   12     O    8   --   8.13438327E+01  9.67415326E+00 -4.78124231E-02  7.68489808E+00
  13   13   13     O    8   --   8.32782546E+01  9.60477009E+00  2.95820980E-01  7.60514651E+00
  14   14   14     O    8   --   8.36175587E+01  9.66955891E+00  1.17669118E-01  7.67196560E+00
  15   15   15     O    8   --   1.04153653E+02  9.64447772E+00 -6.70249795E-01  7.66477004E+00
  16   16   16     O    8   --   1.18831799E+02  9.62417023E+00  2.83350440E-02  7.52997450E+00
  17   17   17     O    8   --   8.39620768E+01  9.68584253E+00  1.74968417E-02  7.67165115E+00
  18   18   18     O    8   --   9.64515829E+01  9.81846381E+00 -1.79128986E-01  7.64517188E+00
  19   19   19     O    8   --   9.76588579E+01  9.65723799E+00 -3.50540497E-01  7.65494969E+00
  20   20   20     O    8   --   7.92354589E+01  9.65142980E+00  8.18219517E-01  7.62526097E+00
  21   21   21     O    8   --   8.50314444E+01  9.71830000E+00  2.31149896E-01  7.67398123E+00
  22   22   22     O    8   --   9.17369524E+01  9.67586851E+00  7.98664273E-02  7.64967042E+00
  23   23   23     O    8   --   1.01244235E+02  9.55644237E+00 -7.65192687E-01  7.52503128E+00
  24   24   24     O    8   --   8.58005111E+01  9.67271975E+00 -1.00037541E-01  7.66936045E+00
  25   25   25     O    8   --   9.04560896E+01  9.65887740E+00 -1.28464659E-02  7.63018746E+00
  26   26   26     O    8   --   1.00159331E+02  9.72586314E+00 -7.41971782E-01  7.66430993E+00
  27   27   27     O    8   --   9.81220068E+01  9.69371208E+00 -7.27322504E-01  7.65394247E+00
  28   28   28     O    8   --   9.07870192E+01  9.65268637E+00 -1.97151027E-01  7.63567893E+00
  29   29   29     Al   13  --   2.45436957E+01  1.03742643E+01  6.69757460E-01  5.38180845E-01
  30   30   30     Al   13  --   2.25759931E+01  1.01887995E+01  2.53387113E-01  4.93891248E-01
  31   31   31     Al   13  --   2.18541894E+01  1.02534775E+01 -1.70858586E-02  5.07358111E-01
  32   32   32     Al   13  --   2.20019334E+01  1.03092204E+01  1.62611715E-02  5.12517808E-01
  33   33   33     Al   13  --   2.21248294E+01  1.03362708E+01  2.39603754E-02  5.01132621E-01
  34   34   34     Al   13  --   2.26767204E+01  1.07827240E+01 -6.94832338E-01  4.95917576E-01
  35   35   35     Al   13  --   2.16405385E+01  1.04491004E+01 -1.27108993E-01  5.04740364E-01
  36   36   36     Al   13  --   2.22751226E+01  1.04042174E+01 -7.48061150E-02  5.00925688E-01
  37   37   37     Al   13  --   2.22236959E+01  1.04094469E+01 -3.98658076E-01  5.03991214E-01
  38   38   38     Al   13  --   2.51358493E+01  1.06425890E+01  7.26178483E-01  5.34851630E-01
  39   39   39     Al   13  --   2.55587197E+01  1.02069285E+01 -2.82736093E-02  5.03245387E-01
  40   40   40     Al   13  --   2.22635127E+01  1.04690382E+01 -7.04652097E-02  4.99486915E-01
  41   41   41     Al   13  --   2.47184204E+01  1.05269584E+01  4.42623694E-01  5.33769670E-01
  42   42   42     Al   13  --   2.35116035E+01  1.08846063E+01  3.52423868E-01  5.03481474E-01
  43   43   43     Al   13  --   2.20734970E+01  1.01585119E+01 -6.47607523E-02  5.14268074E-01
  44   44   44     Al   13  --   2.16629249E+01  1.11772402E+01  8.49289107E-01  5.11266534E-01
  45   45   45     Sc   21  --   6.32993783E+01  1.83567008E+01 -1.54261354E-01  8.84639170E+00
  46   46   46     Y    39  --   8.72626885E+01  3.57643064E+01 -3.72983575E-01  8.69011729E+00
  47   47   47     Hg   80  --   1.64932633E+02  7.33636560E+01 -7.21565270E-02  1.94997747E+01
  48   48   48     Hg   80  --   1.55054240E+02  7.37358108E+01 -8.00085584E-02  1.93251720E+01
------------------------------------------------------------------------------------------------
  Sum                            3.37790022E+03  6.39057094E+02  2.63301880E-12  2.77999998E+02
```

The error bar is the root of the sum of the squares of the two changes in each element's mean. It covers the settings and the choice between these two functionals, and not the choice of how to divide space.

| Element | First run (e) | Lighter settings (e) | HSE06 (e) | ± |
| --- | --- | --- | --- | --- |
| Y | +2.280 | +2.281 | +2.310 | 0.029 |
| Sc | +2.107 | +2.105 | +2.154 | 0.049 |
| Al | +2.503 | +2.500 | +2.490 | 0.011 |
| Hg | +0.555 | +0.557 | +0.588 | 0.031 |
| O | -1.627 | -1.625 | -1.624 | 0.002 |

Hirshfeld's rule divides space otherwise. It shares the density at each point among the atoms in proportion to their free, neutral densities, and usually gives smaller charges. Here it was applied to the smooth valence density of the first run.

```
* Integrated atomic properties
# Integrable properties 1 to 4
# Id   cp   ncp   Name  Z   mult     Volume            Pop             Lap          electrons
  1    1    1      O    8   --   5.17819374E+01  8.34520335E+00 -3.06407477E+00  6.31301301E+00
  2    2    2      O    8   --   5.65115729E+01  8.41183950E+00 -2.75373984E+00  6.38058494E+00
  3    3    3      O    8   --   4.46483897E+01  8.27545320E+00 -3.41040636E+00  6.23224089E+00
  4    4    4      O    8   --   4.65630891E+01  8.32601960E+00 -3.28327887E+00  6.28079064E+00
  5    5    5      O    8   --   4.99732028E+01  8.32927467E+00 -3.11601513E+00  6.28628633E+00
  6    6    6      O    8   --   4.65846898E+01  8.30436958E+00 -3.21374314E+00  6.27607346E+00
  7    7    7      O    8   --   4.49422228E+01  8.29018246E+00 -3.46722033E+00  6.24047708E+00
  8    8    8      O    8   --   4.85502612E+01  8.32672605E+00 -3.11404281E+00  6.28413077E+00
  9    9    9      O    8   --   4.81704523E+01  8.35127784E+00 -3.03577247E+00  6.30917086E+00
  10   10   10     O    8   --   4.32452610E+01  8.27888942E+00 -3.55584510E+00  6.22787080E+00
  11   11   11     O    8   --   5.82695538E+01  8.35989312E+00 -2.39524452E+00  6.34832388E+00
  12   12   12     O    8   --   4.48008420E+01  8.27850252E+00 -3.51323124E+00  6.23698727E+00
  13   13   13     O    8   --   4.74825496E+01  8.31131934E+00 -3.17773606E+00  6.29160784E+00
  14   14   14     O    8   --   4.57669687E+01  8.30460349E+00 -3.39826780E+00  6.24605529E+00
  15   15   15     O    8   --   5.20861214E+01  8.30765478E+00 -3.19382843E+00  6.26985862E+00
  16   16   16     O    8   --   5.91741108E+01  8.38773908E+00 -2.76059125E+00  6.37663925E+00
  17   17   17     O    8   --   4.59105098E+01  8.28238412E+00 -3.41511706E+00  6.24580741E+00
  18   18   18     O    8   --   5.07100363E+01  8.34361890E+00 -3.13041053E+00  6.28723325E+00
  19   19   19     O    8   --   5.02908719E+01  8.33841586E+00 -3.16979037E+00  6.26341609E+00
  20   20   20     O    8   --   4.52831510E+01  8.31672738E+00 -3.27721632E+00  6.28129685E+00
  21   21   21     O    8   --   4.60465912E+01  8.30148999E+00 -3.39970885E+00  6.25134858E+00
  22   22   22     O    8   --   4.91920440E+01  8.38720378E+00 -3.16747890E+00  6.28192555E+00
  23   23   23     O    8   --   5.39677145E+01  8.33362591E+00 -2.88215677E+00  6.30633960E+00
  24   24   24     O    8   --   4.70769288E+01  8.34764037E+00 -3.39027456E+00  6.25307949E+00
  25   25   25     O    8   --   4.91075932E+01  8.31611212E+00 -3.24839789E+00  6.29100843E+00
  26   26   26     O    8   --   5.00737204E+01  8.31704419E+00 -3.32536573E+00  6.24471559E+00
  27   27   27     O    8   --   5.25312523E+01  8.35738718E+00 -3.09765261E+00  6.29014779E+00
  28   28   28     O    8   --   4.95084062E+01  8.34447801E+00 -3.16028224E+00  6.28469574E+00
  29   29   29     Al   13  --   1.03600233E+02  1.25511834E+01  4.56385962E+00  2.62293866E+00
  30   30   30     Al   13  --   8.30560071E+01  1.25372501E+01  5.21717390E+00  2.64219227E+00
  31   31   31     Al   13  --   7.51611846E+01  1.24812373E+01  5.03149379E+00  2.67240623E+00
  32   32   32     Al   13  --   8.30453665E+01  1.25141967E+01  4.94424119E+00  2.66594139E+00
  33   33   33     Al   13  --   8.11413626E+01  1.24640477E+01  5.12127792E+00  2.66031174E+00
  34   34   34     Al   13  --   8.41895061E+01  1.25303705E+01  5.17693392E+00  2.64472208E+00
  35   35   35     Al   13  --   7.65825204E+01  1.26233585E+01  5.05817564E+00  2.67266412E+00
  36   36   36     Al   13  --   7.94230970E+01  1.25198328E+01  5.08481144E+00  2.64985340E+00
  37   37   37     Al   13  --   8.11456860E+01  1.25493194E+01  5.12252501E+00  2.66450532E+00
  38   38   38     Al   13  --   1.06777204E+02  1.24496157E+01  4.61072711E+00  2.60916700E+00
  39   39   39     Al   13  --   1.02070086E+02  1.24445865E+01  5.13150127E+00  2.61787698E+00
  40   40   40     Al   13  --   7.91551639E+01  1.24073096E+01  5.09457095E+00  2.64673864E+00
  41   41   41     Al   13  --   1.00443928E+02  1.27181005E+01  4.70556324E+00  2.62369688E+00
  42   42   42     Al   13  --   8.72738270E+01  1.27926454E+01  5.00005810E+00  2.60726969E+00
  43   43   43     Al   13  --   7.88306202E+01  1.24781671E+01  4.92038825E+00  2.67753698E+00
  44   44   44     Al   13  --   7.78480685E+01  1.25101435E+01  5.01498608E+00  2.69127077E+00
  45   45   45     Sc   21  --   1.41433037E+02  2.04294858E+01  4.29174661E+00  1.04111288E+01
  46   46   46     Y    39  --   1.65861445E+02  3.74367552E+01  5.13065640E+00  1.03511098E+01
  47   47   47     Hg   80  --   1.58820308E+02  7.68051968E+01 -1.82156699E-01  1.95051012E+01
  48   48   48     Hg   80  --   1.53791523E+02  8.09764798E+01  7.83562160E-02  1.94824415E+01
------------------------------------------------------------------------------------------------
  Sum                            3.37790022E+03  6.49394358E+02  1.07923892E-10  2.77999999E+02
```

critic2 took 33.3 s, reading the grids included, with 16 threads (AMD EPYC).

| Element | Valence | Mean N | Hirshfeld charge (e) | Bader charge (e) |
| --- | --- | --- | --- | --- |
| Y | 11 | 10.351 | +0.649 | +2.280 |
| Sc | 11 | 10.411 | +0.589 | +2.107 |
| Al | 3 | 2.648 | +0.352 | +2.503 |
| Hg | 20 | 19.494 | +0.506 | +0.555 |
| O | 6 | 6.281 | -0.281 | -1.627 |

The nominal charges are oxidation states that were assumed with the composition, and not calculated, so they need not be this structure's. Against them the mean Bader charges are Y +2.28 for +3 (76%), Sc +2.11 for +3 (70%), Al +2.50 for +3 (83%), Hg +0.56 for +1 (56%) and O -1.63 for -2 (81%).

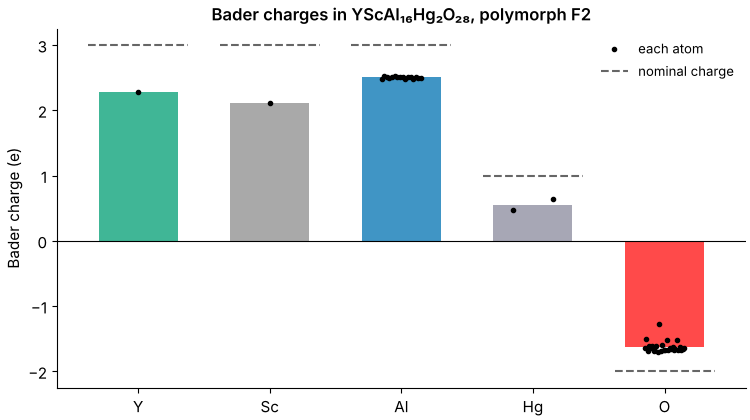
The Bader charge of each atom (dots) and each element's mean (bars), with the assumed nominal charges (dashed).

Neighbours are pairs with no third atom in the sphere that they span, and within 1.2 times either atom's nearest distance, with each distance scaled by the two covalent radii. A contact with under a fifth of the density of the densest one between the same elements is left out, as is one whose line dips twice. Along each pair's straight line the density of all electrons was interpolated, and its least value found. That lies close to the bond critical point of an unbent bond. It is low where closed shells touch, and higher where electrons are shared. Its place divides the distance into two radii.

| Pair | Distance (Å) | In the cell | Least density (e/Å³) | First radius (Å) | Second radius (Å) |
| --- | --- | --- | --- | --- | --- |
| Hg2–O11 | 2.071 | 1 | 0.756 | 1.12 | 0.95 |
| Hg1–Hg2 | 2.569 | 1 | 0.538 | 1.28 | 1.28 |
| Sc–O2 | 1.992 | 1 | 0.647 | 1.00 | 1.00 |
| Sc–O16 | 2.048 | 1 | 0.567 | 1.02 | 1.02 |
| Sc–O13 | 2.072 | 1 | 0.538 | 1.04 | 1.04 |
| Sc–O6 | 2.100 | 1 | 0.498 | 1.05 | 1.05 |
| Sc–O4 | 2.174 | 1 | 0.422 | 1.09 | 1.09 |
| Al1–O5 | 1.717 | 1 | 0.746 | 0.74 | 0.98 |
| Al13–O8 | 1.721 | 1 | 0.742 | 0.74 | 0.98 |
| Al1–O2 | 1.737 | 1 | 0.710 | 0.75 | 0.99 |
| Al13–O19 | 1.738 | 1 | 0.708 | 0.75 | 0.99 |
| Al10–O22 | 1.750 | 1 | 0.684 | 0.75 | 1.00 |
| Al10–O19 | 1.759 | 1 | 0.663 | 0.76 | 1.00 |
| Al13–O23 | 1.764 | 1 | 0.668 | 0.74 | 1.02 |
| Al10–O16 | 1.770 | 1 | 0.658 | 0.74 | 1.03 |
| Al1–O15 | 1.775 | 1 | 0.641 | 0.75 | 1.03 |
| Al4–O6 | 1.778 | 1 | 0.643 | 0.75 | 1.03 |
| Al4–O18 | 1.779 | 1 | 0.641 | 0.75 | 1.03 |
| Al1–O26 | 1.780 | 1 | 0.631 | 0.75 | 1.03 |
| Al16–O28 | 1.780 | 1 | 0.643 | 0.75 | 1.03 |
| Al10–O15 | 1.784 | 1 | 0.628 | 0.75 | 1.03 |
| Al5–O5 | 1.789 | 1 | 0.617 | 0.75 | 1.04 |
| Al16–O27 | 1.794 | 1 | 0.626 | 0.75 | 1.04 |
| Al11–O28 | 1.796 | 1 | 0.608 | 0.75 | 1.04 |
| Al15–O27 | 1.798 | 1 | 0.615 | 0.76 | 1.04 |
| Al9–O9 | 1.800 | 1 | 0.615 | 0.76 | 1.04 |
| Al14–O1 | 1.802 | 1 | 0.617 | 0.76 | 1.05 |
| Al5–O9 | 1.803 | 1 | 0.610 | 0.76 | 1.05 |
| Al5–O22 | 1.807 | 1 | 0.585 | 0.76 | 1.05 |
| Al9–O1 | 1.813 | 1 | 0.594 | 0.76 | 1.05 |
| Al11–O18 | 1.816 | 1 | 0.574 | 0.76 | 1.05 |
| Al7–O20 | 1.818 | 1 | 0.575 | 0.76 | 1.05 |
| Al3–O7 | 1.819 | 1 | 0.580 | 0.76 | 1.06 |
| Al14–O22 | 1.821 | 1 | 0.568 | 0.76 | 1.06 |
| Al15–O25 | 1.821 | 1 | 0.582 | 0.76 | 1.06 |
| Al6–O8 | 1.825 | 1 | 0.561 | 0.77 | 1.06 |
| Al13–O26 | 1.825 | 1 | 0.558 | 0.77 | 1.06 |
| Al7–O18 | 1.828 | 1 | 0.567 | 0.77 | 1.06 |
| Al9–O19 | 1.833 | 1 | 0.535 | 0.77 | 1.06 |
| Al4–O27 | 1.835 | 1 | 0.559 | 0.77 | 1.06 |
| Al3–O3 | 1.840 | 1 | 0.548 | 0.77 | 1.07 |
| Al15–O4 | 1.845 | 1 | 0.546 | 0.77 | 1.07 |
| Al8–O17 | 1.846 | 1 | 0.540 | 0.78 | 1.07 |
| Al3–O14 | 1.852 | 1 | 0.532 | 0.78 | 1.07 |
| Al2–O1 | 1.856 | 1 | 0.537 | 0.78 | 1.08 |
| Al16–O13 | 1.857 | 1 | 0.523 | 0.78 | 1.08 |
| Al6–O9 | 1.859 | 1 | 0.532 | 0.78 | 1.08 |
| Al6–O15 | 1.867 | 1 | 0.493 | 0.78 | 1.08 |
| Al14–O14 | 1.869 | 1 | 0.507 | 0.78 | 1.08 |
| Al14–O26 | 1.871 | 1 | 0.492 | 0.79 | 1.09 |
| Al12–O20 | 1.876 | 1 | 0.498 | 0.79 | 1.09 |
| Al12–O3 | 1.878 | 1 | 0.492 | 0.79 | 1.09 |
| Al7–O13 | 1.879 | 1 | 0.493 | 0.79 | 1.09 |
| Al5–O3 | 1.884 | 1 | 0.478 | 0.79 | 1.09 |
| Al12–O21 | 1.891 | 1 | 0.483 | 0.79 | 1.10 |
| Al8–O20 | 1.893 | 1 | 0.482 | 0.78 | 1.12 |
| Al2–O21 | 1.895 | 1 | 0.473 | 0.80 | 1.10 |
| Al4–O10 | 1.898 | 1 | 0.474 | 0.80 | 1.10 |
| Al2–O8 | 1.900 | 1 | 0.460 | 0.80 | 1.10 |
| Al16–O3 | 1.902 | 1 | 0.472 | 0.78 | 1.12 |
| Al2–O5 | 1.903 | 1 | 0.455 | 0.80 | 1.10 |
| Al15–O24 | 1.906 | 1 | 0.476 | 0.78 | 1.12 |
| Al12–O28 | 1.907 | 1 | 0.462 | 0.78 | 1.13 |
| Al3–O6 | 1.914 | 1 | 0.459 | 0.78 | 1.13 |
| Al9–O17 | 1.916 | 1 | 0.451 | 0.79 | 1.13 |
| Al11–O11 | 1.918 | 1 | 0.458 | 0.79 | 1.13 |
| Al11–O23 | 1.920 | 1 | 0.439 | 0.79 | 1.13 |
| Al8–O24 | 1.921 | 1 | 0.448 | 0.79 | 1.13 |
| Al7–O21 | 1.927 | 1 | 0.445 | 0.79 | 1.14 |
| Al8–O6 | 1.928 | 1 | 0.431 | 0.79 | 1.14 |
| Al8–O25 | 1.933 | 1 | 0.441 | 0.79 | 1.14 |
| Al6–O24 | 1.947 | 1 | 0.417 | 0.80 | 1.15 |
| Al6–O7 | 1.947 | 1 | 0.414 | 0.80 | 1.15 |
| Al8–O14 | 1.948 | 1 | 0.414 | 0.80 | 1.15 |
| Al15–O12 | 1.953 | 1 | 0.408 | 0.80 | 1.15 |
| Al12–O4 | 1.955 | 1 | 0.410 | 0.80 | 1.15 |
| Al9–O7 | 1.958 | 1 | 0.402 | 0.80 | 1.16 |
| Al12–O24 | 1.964 | 1 | 0.403 | 0.81 | 1.16 |
| Al2–O17 | 1.967 | 1 | 0.393 | 0.81 | 1.16 |
| Al4–O17 | 1.974 | 1 | 0.395 | 0.81 | 1.16 |
| Al2–O12 | 1.986 | 1 | 0.380 | 0.81 | 1.17 |
| Al7–O10 | 1.988 | 1 | 0.380 | 0.82 | 1.17 |
| Al7–O14 | 1.990 | 1 | 0.382 | 0.82 | 1.17 |
| Al3–O4 | 1.992 | 1 | 0.379 | 0.82 | 1.18 |
| Al16–O10 | 1.994 | 1 | 0.374 | 0.82 | 1.18 |
| Al11–O25 | 2.005 | 1 | 0.361 | 0.82 | 1.18 |
| Al3–O13 | 2.018 | 1 | 0.358 | 0.83 | 1.19 |
| Al14–O21 | 2.019 | 1 | 0.355 | 0.83 | 1.19 |
| Al5–O12 | 2.033 | 1 | 0.336 | 0.83 | 1.20 |
| Al6–O12 | 2.115 | 1 | 0.279 | 0.85 | 1.27 |
| Al16–O12 | 2.143 | 1 | 0.259 | 0.86 | 1.29 |
| Al9–O10 | 2.246 | 1 | 0.201 | 0.90 | 1.35 |
| Al5–O10 | 2.252 | 1 | 0.196 | 0.90 | 1.35 |
| Y–O20 | 2.215 | 1 | 0.485 | 1.15 | 1.06 |
| Y–O2 | 2.254 | 1 | 0.441 | 1.17 | 1.08 |
| Y–O11 | 2.293 | 1 | 0.414 | 1.19 | 1.10 |
| Y–O16 | 2.425 | 1 | 0.293 | 1.24 | 1.19 |
| Y–O25 | 2.434 | 1 | 0.300 | 1.24 | 1.19 |
| Y–O23 | 2.547 | 1 | 0.225 | 1.30 | 1.25 |
| Y–O26 | 2.850 | 1 | 0.115 | 1.43 | 1.43 |
| Al15–Al6 | 2.653 | 1 | 0.193 | 1.54 | 1.11 |
| Al16–Al5 | 2.675 | 1 | 0.196 | 1.58 | 1.10 |
| Al4–Al9 | 2.697 | 1 | 0.181 | 1.46 | 1.24 |
| Al14–Al7 | 2.707 | 1 | 0.196 | 1.14 | 1.57 |
| Sc–Al3 | 2.750 | 1 | 0.168 | 1.35 | 1.40 |
| Sc–Hg2 | 3.308 | 1 | 0.071 | 1.42 | 1.89 |
| Sc–Hg1 | 3.438 | 1 | 0.062 | 1.44 | 1.99 |

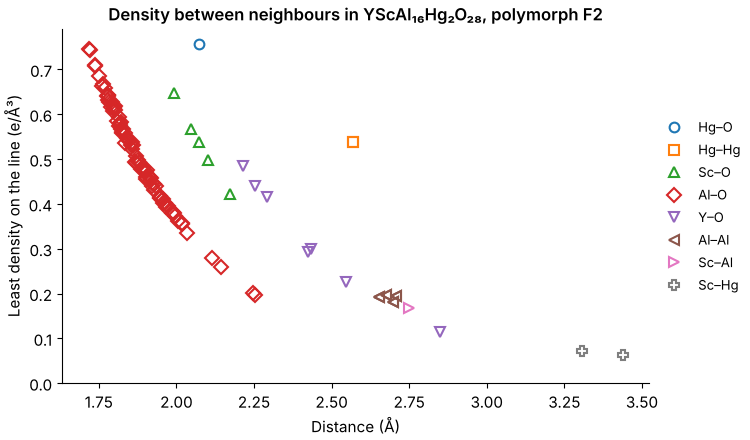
The least electron density on the straight line between each pair of neighbours, against their distance.

This is the density in e/Å³ along the densest contact of each pair of elements, against the share of the way from the first atom to the second.

| Share | Hg–O, 2.07 Å | Hg–Hg, 2.57 Å | Sc–O, 1.99 Å | Al–O, 1.72 Å | Y–O, 2.21 Å | Al–Al, 2.68 Å | Sc–Al, 2.75 Å | Sc–Hg, 3.31 Å |
| --- | --- | --- | --- | --- | --- | --- | --- | --- |
| 0.15 | 68 | 28.3 | 11.9 | 28.5 | 28.3 | 6.83 | 7.12 | 5.49 |
| 0.20 | 22.6 | 12.1 | 7.36 | 12.5 | 7.61 | 1.7 | 4.19 | 2.34 |
| 0.25 | 11.9 | 5.55 | 5.3 | 5.18 | 4.14 | 0.508 | 1.95 | 0.824 |
| 0.30 | 6.27 | 2.57 | 3.3 | 2.22 | 2.68 | 0.251 | 0.827 | 0.285 |
| 0.35 | 3.24 | 1.33 | 1.92 | 1.12 | 1.64 | 0.202 | 0.376 | 0.121 |
| 0.40 | 1.75 | 0.819 | 1.12 | 0.782 | 0.977 | 0.196 | 0.22 | 0.0759 |
| 0.45 | 1.08 | 0.604 | 0.752 | 0.763 | 0.627 | 0.197 | 0.175 | 0.0727 |
| 0.50 | 0.808 | 0.538 | 0.647 | 0.908 | 0.493 | 0.198 | 0.169 | 0.091 |
| 0.55 | 0.761 | 0.585 | 0.72 | 1.18 | 0.512 | 0.198 | 0.175 | 0.134 |
| 0.60 | 0.884 | 0.782 | 0.957 | 1.61 | 0.663 | 0.199 | 0.184 | 0.219 |
| 0.65 | 1.19 | 1.28 | 1.4 | 2.22 | 0.983 | 0.206 | 0.197 | 0.401 |
| 0.70 | 1.74 | 2.52 | 2.1 | 3.08 | 1.56 | 0.255 | 0.239 | 0.828 |
| 0.75 | 2.61 | 5.51 | 3.19 | 4.26 | 2.51 | 0.511 | 0.448 | 1.93 |
| 0.80 | 3.91 | 12.1 | 4.75 | 5.71 | 4.01 | 1.7 | 1.47 | 5.05 |
| 0.85 | 5.57 | 28.3 | 6.71 | 7.75 | 6.06 | 6.83 | 6.08 | 13.3 |

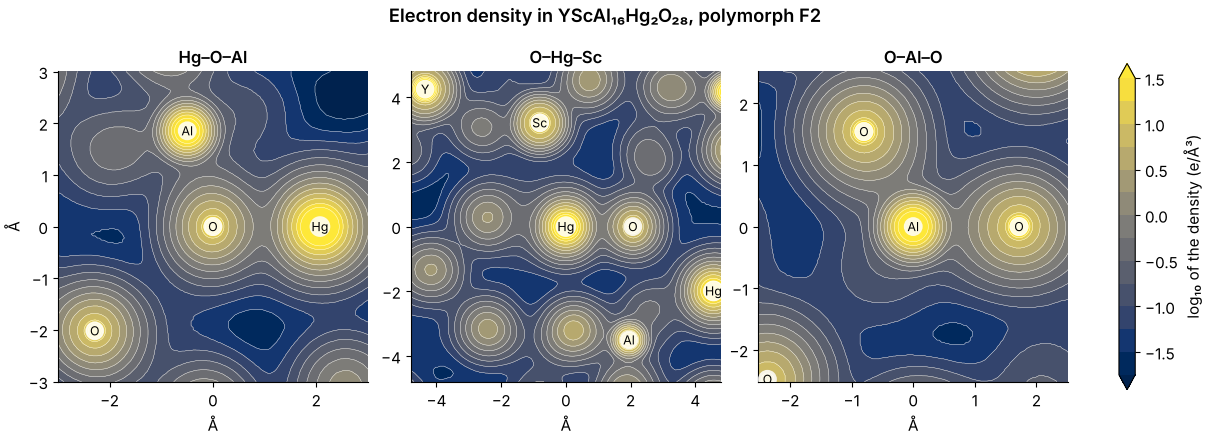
The density of all electrons in planes through Hg–O–Al, O–Hg–Sc and O–Al–O, with contours a quarter of a decade apart. Atoms within 0.35 Å of a plane are labelled.

The electron localisation function, ELF, is near 1 where electrons pair, 0.5 in a uniform gas, and near 0 between closed shells. It was found from the smooth valence orbitals on a grid of 48×48×60 points, so it is only qualitative near a nucleus, and means nothing inside the cores. These are its values along the same lines.

| Share | Hg–O | Hg–Hg | Sc–O | Al–O | Y–O | Al–Al | Sc–Al | Sc–Hg |
| --- | --- | --- | --- | --- | --- | --- | --- | --- |
| 0.25 | 0.59 | 0.52 | 0.84 | 0.21 | 0.70 | 0.06 | 0.76 | 0.65 |
| 0.30 | 0.54 | 0.44 | 0.82 | 0.40 | 0.67 | 0.10 | 0.43 | 0.23 |
| 0.35 | 0.44 | 0.36 | 0.68 | 0.58 | 0.58 | 0.13 | 0.13 | 0.04 |
| 0.40 | 0.32 | 0.33 | 0.40 | 0.70 | 0.41 | 0.14 | 0.04 | 0.02 |
| 0.45 | 0.23 | 0.34 | 0.19 | 0.78 | 0.24 | 0.14 | 0.04 | 0.06 |
| 0.50 | 0.20 | 0.34 | 0.18 | 0.82 | 0.17 | 0.14 | 0.06 | 0.14 |
| 0.55 | 0.29 | 0.30 | 0.35 | 0.85 | 0.27 | 0.14 | 0.09 | 0.24 |
| 0.60 | 0.49 | 0.28 | 0.63 | 0.86 | 0.52 | 0.14 | 0.11 | 0.31 |
| 0.65 | 0.68 | 0.33 | 0.80 | 0.86 | 0.76 | 0.13 | 0.11 | 0.35 |
| 0.70 | 0.77 | 0.42 | 0.85 | 0.84 | 0.86 | 0.09 | 0.09 | 0.40 |
| 0.75 | 0.76 | 0.51 | 0.84 | 0.79 | 0.86 | 0.05 | 0.05 | 0.48 |

| Pair | Mean ELF where the density is least |
| --- | --- |
| Hg–O | 0.26 |
| Hg–Hg | 0.34 |
| Sc–O | 0.16 |
| Al–O | 0.68 |
| Y–O | 0.12 |
| Al–Al | 0.14 |
| Sc–Al | 0.06 |
| Sc–Hg | 0.04 |

Only the outer shell of Al counts in this ELF, which raises it beside that element even where a bond is ionic. A high value there doesn't show covalent bonding.

Its maxima above 0.6 that lie over 0.45 Å from every nucleus mark bonding pairs, lone pairs, or the closed outer shell of an anion or a cation. One this close to a heavy atom can lie inside its core. In a void with almost no density the function is unreliable. Those over 0.5 Å beyond the nearest atom's covalent radius aren't listed. This is the highest beside each site.

| Nearest site | ELF | Fractional position | Distance (Å) | Next nearest | Its distance (Å) |
| --- | --- | --- | --- | --- | --- |
| Sc | 0.89 | 0.042 0.708 0.467 | 0.55 | O2 | 1.84 |
| O11 | 0.88 | 0.417 0.208 0.600 | 0.60 | Al11 | 2.25 |
| O21 | 0.88 | 0.417 0.167 0.067 | 0.63 | Al2 | 1.29 |
| O7 | 0.88 | 0.938 0.667 0.100 | 0.67 | Al3 | 1.15 |
| O14 | 0.87 | 0.104 0.500 0.100 | 0.64 | Al3 | 1.24 |
| O17 | 0.87 | 0.812 0.312 0.117 | 0.69 | Al8 | 1.17 |
| O1 | 0.87 | 0.458 0.292 0.817 | 0.59 | Al14 | 2.06 |
| O19 | 0.87 | 0.771 0.458 0.867 | 0.70 | Al9 | 1.14 |
| O3 | 0.87 | 0.188 0.729 0.117 | 0.72 | Al3 | 1.14 |
| O6 | 0.87 | 0.854 0.521 0.283 | 0.64 | Al4 | 1.16 |
| O8 | 0.87 | 0.750 0.979 0.883 | 0.64 | Al6 | 1.20 |
| O24 | 0.87 | 0.042 0.021 0.117 | 0.62 | Al12 | 1.36 |
| O20 | 0.87 | 0.229 0.312 0.283 | 0.66 | Al7 | 1.18 |
| O12 | 0.87 | 0.583 0.000 0.067 | 0.67 | Al2 | 1.35 |
| O13 | 0.87 | 0.354 0.688 0.300 | 0.63 | Al16 | 1.25 |
| O18 | 0.87 | 0.583 0.312 0.367 | 0.70 | Al11 | 1.12 |
| O26 | 0.87 | 0.125 0.250 0.850 | 0.65 | Al14 | 1.24 |
| O22 | 0.87 | 0.292 0.625 0.900 | 0.68 | Al5 | 1.13 |
| O9 | 0.87 | 0.625 0.604 0.900 | 0.68 | Al9 | 1.12 |
| O25 | 0.87 | 0.750 0.167 0.350 | 0.60 | Al11 | 1.40 |
| O23 | 0.87 | 0.771 0.167 0.650 | 0.67 | Al13 | 1.11 |
| O27 | 0.87 | 0.708 0.771 0.383 | 0.65 | Al16 | 2.16 |
| O4 | 0.87 | 0.979 0.896 0.283 | 0.62 | Al15 | 1.24 |
| O28 | 0.87 | 0.458 0.938 0.283 | 0.65 | Al16 | 1.16 |
| O15 | 0.87 | 0.917 0.812 0.867 | 0.63 | Al6 | 1.25 |
| O5 | 0.87 | 0.417 0.000 0.900 | 0.62 | Al2 | 1.28 |
| O10 | 0.86 | 0.417 0.500 0.117 | 0.61 | Al7 | 1.48 |
| O16 | 0.86 | 0.021 0.521 0.650 | 0.65 | Al10 | 1.14 |
| O2 | 0.86 | 0.125 0.938 0.650 | 0.59 | Al1 | 1.15 |
| Y | 0.79 | 0.104 0.125 0.467 | 0.60 | O20 | 2.01 |
| Hg1 | 0.61 | 0.604 0.917 0.583 | 0.48 | O23 | 1.88 |
| Hg2 | 0.60 | 0.417 0.479 0.600 | 0.49 | O11 | 1.75 |

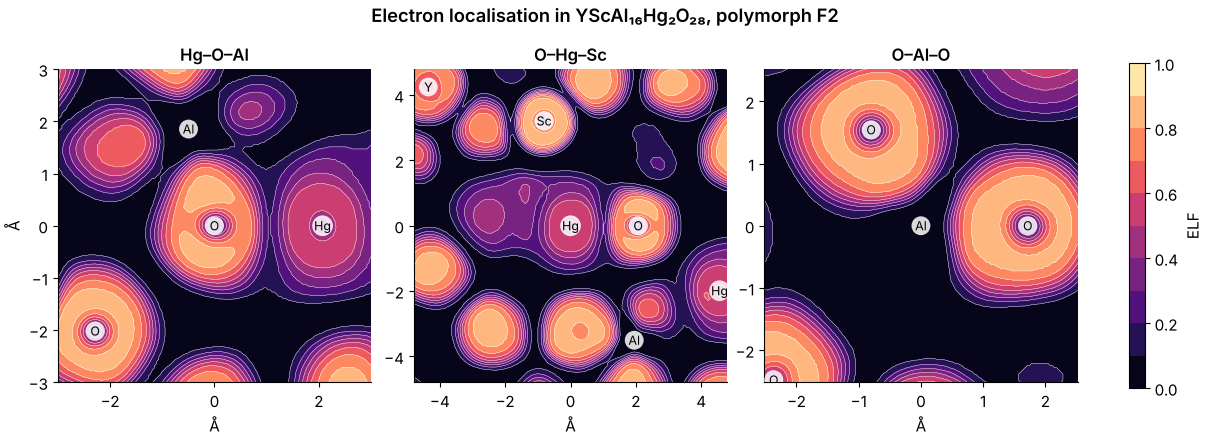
The electron localisation function of the valence electrons in planes through Hg–O–Al, O–Hg–Sc and O–Al–O. Atoms within 0.35 Å of a plane are labelled, and values inside their cores mean nothing. Any specks or ragged edges where the density is low are numerical noise.

VASP averages an electron's electrostatic energy in the smooth density over a small sphere round each nucleus. Between atoms of one element, a lower energy tends to bind the core electrons more tightly. It isn't a core level, which also feels exchange and correlation, and the true shape of the atom's own shells inside its sphere. So calculated core levels can split by more or less. These are VASP's values in eV, with the atoms in order of atomic number.

```
 average (electrostatic) potential at core
       1-116.1979       2-116.9918       3-117.4920       4-116.9554       5-116.8338
       6-117.2362       7-117.2430       8-117.0069       9-116.5070      10-117.3170
      11-116.3787      12-117.1057      13-117.2510      14-117.2191      15-117.5818
      16-117.0291      17-117.0987      18-116.8159      19-117.6066      20-117.1415
      21-116.9405      22-117.0230      23-117.3901      24-117.0672      25-116.7258
      26-118.0453      27-116.8751      28-116.6110      29 -75.2541      30 -75.2373
      31 -75.5576      32 -75.3618      33 -75.3083      34 -75.5533      35 -75.4427
      36 -75.4653      37 -75.2784      38 -75.4070      39 -75.3770      40 -75.4455
      41 -75.4790      42 -75.6348      43 -75.3366      44 -75.3575      45-100.9497
      46 -37.3014      47 -93.7268      48 -93.7717
```

| Site | Energy at the core (eV) | Below the element's mean (eV) | Madelung potential of the Bader charges (V) | Of the nominal charges (V) |
| --- | --- | --- | --- | --- |
| Y | -37.301 | 0.00 | -23.33 | -31.03 |
| Sc | -100.950 | 0.00 | -23.19 | -31.04 |
| Al1 | -75.254 | -0.15 | -29.90 | -36.43 |
| Al2 | -75.237 | -0.17 | -30.65 | -37.01 |
| Al3 | -75.558 | +0.15 | -28.62 | -34.23 |
| Al4 | -75.362 | -0.04 | -28.70 | -34.57 |
| Al5 | -75.308 | -0.10 | -30.01 | -35.96 |
| Al6 | -75.553 | +0.15 | -30.10 | -36.00 |
| Al7 | -75.443 | +0.04 | -28.82 | -34.98 |
| Al8 | -75.465 | +0.06 | -29.43 | -35.68 |
| Al9 | -75.278 | -0.13 | -30.07 | -36.29 |
| Al10 | -75.407 | 0.00 | -29.76 | -36.16 |
| Al11 | -75.377 | -0.03 | -31.31 | -39.26 |
| Al12 | -75.445 | +0.04 | -29.52 | -35.78 |
| Al13 | -75.479 | +0.07 | -30.47 | -37.38 |
| Al14 | -75.635 | +0.23 | -29.85 | -36.06 |
| Al15 | -75.337 | -0.07 | -28.70 | -34.62 |
| Al16 | -75.358 | -0.05 | -28.54 | -34.19 |
| Hg1 | -93.727 | -0.02 | -6.64 | -10.36 |
| Hg2 | -93.772 | +0.02 | -8.80 | -12.19 |
| O1 | -116.198 | -0.86 | +20.57 | +24.32 |
| O2 | -116.992 | -0.07 | +18.34 | +24.76 |
| O3 | -117.492 | +0.43 | +24.48 | +29.03 |
| O4 | -116.955 | -0.10 | +21.36 | +26.66 |
| O5 | -116.834 | -0.23 | +21.87 | +26.43 |
| O6 | -117.236 | +0.18 | +22.21 | +27.76 |
| O7 | -117.243 | +0.18 | +23.65 | +28.06 |
| O8 | -117.007 | -0.05 | +21.18 | +25.73 |
| O9 | -116.507 | -0.55 | +20.88 | +25.80 |
| O10 | -117.317 | +0.26 | +24.15 | +28.45 |
| O11 | -116.379 | -0.68 | +11.30 | +16.71 |
| O12 | -117.106 | +0.05 | +22.94 | +26.98 |
| O13 | -117.251 | +0.19 | +22.14 | +28.17 |
| O14 | -117.219 | +0.16 | +23.55 | +27.81 |
| O15 | -117.582 | +0.52 | +22.82 | +27.52 |
| O16 | -117.029 | -0.03 | +17.88 | +23.86 |
| O17 | -117.099 | +0.04 | +23.17 | +27.23 |
| O18 | -116.816 | -0.24 | +22.05 | +25.99 |
| O19 | -117.607 | +0.55 | +22.74 | +27.04 |
| O20 | -117.141 | +0.08 | +22.22 | +26.59 |
| O21 | -116.941 | -0.12 | +22.83 | +26.73 |
| O22 | -117.023 | -0.04 | +22.49 | +27.01 |
| O23 | -117.390 | +0.33 | +17.34 | +22.08 |
| O24 | -117.067 | +0.01 | +22.94 | +27.05 |
| O25 | -116.726 | -0.33 | +20.52 | +24.52 |
| O26 | -118.045 | +0.99 | +22.79 | +27.00 |
| O27 | -116.875 | -0.19 | +22.66 | +27.71 |
| O28 | -116.611 | -0.45 | +21.34 | +25.33 |

The Madelung potentials are Ewald sums over point charges at the other nuclei. A higher one binds electrons more tightly, but it leaves out the atom's own charge and the shapes of its neighbours, so it need not follow small shifts. Their energy, E = ½ Σ qV, is -23.79 eV per atom with the Bader charges and -35.39 with the nominal ones.

## Elastic constants of YScAl16Hg2O28, polymorph F2

The elastic tensor says how hard the crystal is to deform in each way, and so whether it is mechanically stable, how stiff a polycrystal or a film of it would be, and how fast sound travels in it. It is found here by straining the cell a little, relaxing the atoms and reading the stress.

The values are for this polymorph's structure F2-1.

### The set-up

The calculations are in VASP, with the projector augmented-wave method, plane waves up to 600 eV and r²SCAN+rVV10. The cell has 48 atoms, and its k-mesh is 3×3×2, centred on Γ. There is no spin polarisation or spin–orbit coupling. Every distorted cell keeps that mesh and the same Fourier grids, of which the finer is 150×150×200, so that the errors of the grids cancel between cells. VASP calculates one fixed geometry at a time, which is called a point, and a quasi-Newton optimiser outside it moves the atoms between points, with a first guess at the curvatures that it corrects as it goes. The first point of a run starts from rough orbitals in PBE.

These settings move the minimum a little, so the cell was relaxed again, from where an earlier relaxation had ended, and then the atoms alone. The points' volumes were 500.55, 500.40, 500.40, 500.40, 500.40, 500.40, 500.40, 500.40, 500.40, 500.40 and 500.40 Å³. A soft crystal's stress depends strongly on where its atoms sit, so the limit on forces is 3 meV/Å, or 6 after eight points. VASP's input for the last of these points was:

```
ENCUT = 600
PREC = Normal
LASPH = True
GGA_COMPAT = False
LMAXMIX = 6
LREAL = False
ISIF = 2
ALGO = Normal
EDIFF = 2.4e-06
NELM = 100
NELMIN = 14
NBANDS = 183
ISMEAR = 0
SIGMA = 0.03
NGXF = 150
NGYF = 150
NGZF = 200
NGX = 48
NGY = 48
NGZ = 60
AMIX = 0.4
AMIX_MAG = 0.6
BMIX_MAG = 0.3
AMIN = 0.1
METAGGA = R2SCAN
LUSE_VDW = True
IVDW_NL = 2
BPARAM = 11.95
CPARAM = 0.0093
```

At the first point the electrons settled in these cycles, whose columns are the step, the energy in eV, its change, the change of the band energy, the number of evaluations, and the residuals of the orbitals and of the density:

```
DAV:   1    -0.550769431267E+03   -0.55077E+03   -0.10998E+01  5536   0.170E+01    0.602E+00
DAV:   2    -0.550666207446E+03    0.10322E+00   -0.66557E-01  6816   0.509E+00    0.531E+00
DAV:   3    -0.550651202463E+03    0.15005E-01   -0.13787E-01  6904   0.185E+00    0.256E+00
DAV:   4    -0.550650680433E+03    0.52203E-03   -0.34764E-02  6808   0.114E+00    0.806E-01
DAV:   5    -0.550649119330E+03    0.15611E-02   -0.74406E-03  6520   0.455E-01    0.211E-01
DAV:   6    -0.550649136754E+03   -0.17424E-04   -0.95100E-04  5632   0.174E-01    0.158E-01
DAV:   7    -0.550649102133E+03    0.34621E-04   -0.16254E-04  6008   0.931E-02    0.267E-02
DAV:   8    -0.550649096818E+03    0.53144E-05   -0.30997E-05  6120   0.334E-02    0.192E-02
DAV:   9    -0.550649090419E+03    0.63995E-05   -0.59018E-06  3472   0.170E-02    0.812E-03
DAV:  10    -0.550649090616E+03   -0.19713E-06   -0.33169E-06  2952   0.148E-02
```

For each point the next listing has VASP's last cycle, its energy in eV and its stress, and then the largest force. The stress is in kbar, in the order xx, yy, zz, xy, yz, zx, and is positive in compression. Below, stresses are multiplied by −0.1, to be in GPa and positive in tension, and are put in the order xx, yy, zz, yz, xz, xy.

```
point 1
DAV:  10    -0.550649090616E+03   -0.19713E-06   -0.33169E-06  2952   0.148E-02
   1 F= -.55064909E+03 E0= -.55064909E+03  d E =-.488206E-42
  in kB      -2.49242    -2.49107    -2.29062     0.10441    -0.00365    -0.00956
  largest force 21.2 meV/Å
point 2
DAV:  14    -0.550649175783E+03   -0.14396E-05   -0.15533E-06  2656   0.965E-03
   1 F= -.55064918E+03 E0= -.55064918E+03  d E =-.589500E-28
  in kB      -2.12578    -2.18131    -2.28820     0.08558    -0.00392    -0.02382
  largest force 8.6 meV/Å
point 3
DAV:   5    -0.550649180288E+03   -0.58291E-07   -0.50396E-07  2224   0.548E-03
   1 F= -.55064918E+03 E0= -.55064918E+03  d E =-.206910E-21
  in kB      -2.14815    -2.19455    -2.30796     0.08739    -0.00440    -0.01932
  largest force 13.0 meV/Å
point 4
DAV:  11    -0.550649070012E+03   -0.97498E-09   -0.18445E-06  2576   0.928E-03
   1 F= -.55064907E+03 E0= -.55064907E+03  d E =-.381563E-24
  in kB      -2.27017    -1.72978    -1.82888     0.09268    -0.02228     0.24816
  largest force 15.5 meV/Å
point 5
DAV:   9    -0.550649262993E+03   -0.13768E-05   -0.62289E-06  3568   0.227E-02
   1 F= -.55064926E+03 E0= -.55064926E+03  d E =-.248420E-20
  in kB      -2.18135    -1.98080    -2.07658     0.08197     0.00063     0.12328
  largest force 8.4 meV/Å
point 6
DAV:  10    -0.550648887266E+03   -0.18828E-06   -0.19018E-05  4256   0.311E-02
   1 F= -.55064889E+03 E0= -.55064889E+03  d E =-.216627E-19
  in kB      -1.93775    -2.46494    -2.41361     0.13315     0.01060    -0.03822
  largest force 6.8 meV/Å
point 7
DAV:  14    -0.550649248418E+03    0.72141E-08   -0.22239E-07  2152   0.396E-03
   1 F= -.55064925E+03 E0= -.55064925E+03  d E =-.196175E-19
  in kB      -2.12346    -2.12156    -2.17149     0.09584     0.00867     0.07729
  largest force 3.7 meV/Å
point 8
DAV:  14    -0.550649179265E+03    0.39399E-08   -0.57842E-08  2064   0.237E-03
   1 F= -.55064918E+03 E0= -.55064918E+03  d E =-.506180E-19
  in kB      -2.10479    -2.24486    -2.28852     0.11265    -0.03348     0.00432
  largest force 10.5 meV/Å
point 9
DAV:  14    -0.550649238336E+03   -0.72068E-08   -0.51197E-08  2072   0.215E-03
   1 F= -.55064924E+03 E0= -.55064924E+03  d E =-.298964E-19
  in kB      -2.12496    -2.15753    -2.20877     0.10225    -0.00835     0.05647
  largest force 4.0 meV/Å
point 10
DAV:  14    -0.550649259382E+03    0.51114E-08   -0.50533E-08  2072   0.256E-03
   1 F= -.55064926E+03 E0= -.55064926E+03  d E =-.290767E-19
  in kB      -2.14802    -2.08243    -2.15370     0.09594    -0.01438     0.07668
  largest force 2.4 meV/Å
point 11
DAV:  14    -0.550649259399E+03   -0.60754E-09   -0.27650E-09  2072   0.512E-04
   1 F= -.55064926E+03 E0= -.55064926E+03  d E =-.291867E-19
  in kB      -2.15060    -2.08516    -2.15638     0.09609    -0.01441     0.07635
  largest force 2.3 meV/Å
```

The last point's cell, and its atoms' positions in Å and forces in eV/Å, follow. The atoms are in the order 28 O, 16 Al, 1 Sc, 1 Y and 2 Hg.

```
  volume of cell :      500.40
      direct lattice vectors                 reciprocal lattice vectors
     7.205162441  0.000081506 -0.002430741     0.138795596  0.017886834  0.019037438
    -0.947243626  7.349798602  0.000452588     0.000004787  0.136057612  0.018750920
    -1.128303190 -1.302273030  9.449646373     0.000035702 -0.000001915  0.105828065

 POSITION                                       TOTAL-FORCE (eV/Angst)
 -----------------------------------------------------------------------------------
      2.11097      1.12042      8.30187        -0.000074      0.000220     -0.000182
     -0.63091      6.00766      5.56370        -0.000319     -0.000097      0.000239
      0.95598      5.76114      0.93492         0.000028     -0.000052     -0.000097
     -0.74775      6.00390      2.80598        -0.000054     -0.000077      0.000149
      0.69052      5.76736      8.19093         0.000025      0.000098     -0.000104
      5.96973      3.38205      2.74090        -0.000031      0.000010      0.000125
      5.41551      4.87408      0.64342        -0.000192      0.000025      0.000018
      4.13256     -0.76076      8.17199         0.000054      0.000031      0.000202
      2.68381      3.85135      8.24011        -0.000018      0.000098      0.000082
      2.82995      3.95198      1.04681        -0.000051      0.000107     -0.000043
      2.13349      1.07697      5.17277        -0.000148     -0.000455      0.000219
      3.38340      6.65099      0.80368        -0.000210      0.000077      0.000065
      1.16741      4.19062      2.95189         0.000003      0.000082     -0.000134
      0.33377      2.94094      0.81186        -0.000079      0.000010     -0.000041
      5.27171      4.81380      7.71360        -0.000098      0.000052     -0.000144
     -0.78497      2.91860      5.56705         0.000093      0.000020      0.000066
      4.82371      2.26490      0.79830        -0.000120      0.000056     -0.000006
      3.29698      2.41329      3.14635         0.000028     -0.000120      0.000002
      4.63043      2.08461      7.71372        -0.000095      0.000150     -0.000053
      0.64772      1.40751      2.81028        -0.000121      0.000086      0.000025
      2.17601      1.27056      0.80700        -0.000145      0.000034     -0.000113
      0.12886      2.95391      8.18038        -0.000114      0.000067     -0.000168
      4.70367      0.26633      5.47507         0.000096      0.000172     -0.000141
      6.79356      0.12272      0.87280        -0.000071      0.000093      0.000002
      5.39168      0.66004      3.05106        -0.000225     -0.000016      0.000158
     -0.51058      0.32003      7.57291         0.000018      0.000008     -0.000068
      3.91791      5.16986      2.97512        -0.000204      0.000021      0.000183
      2.73508     -0.38340      3.03787        -0.000112     -0.000174     -0.000010
     -0.74491      6.06275      7.29606        -0.000069      0.000025      0.000015
      2.63167     -0.37286      9.27281         0.000002     -0.000004      0.000039
     -0.25665      4.52762      1.56291        -0.000033     -0.000029      0.000056
      4.28442      3.54899      2.19827        -0.000045      0.000020      0.000068
      1.09914      4.23087      9.01308        -0.000012     -0.000039     -0.000109
      3.88756      5.08651      8.93612        -0.000193      0.000048     -0.000100
      1.80132      2.63075      2.11905        -0.000090      0.000029      0.000055
      6.31632      1.75909      1.75907        -0.000066      0.000017      0.000052
      3.30376      2.32005      8.95545        -0.000027     -0.000040      0.000026
     -1.31626      3.21290      7.22909        -0.000049     -0.000039     -0.000120
      3.63155      0.84398      3.99512        -0.000024      0.000053      0.000019
      1.29629     -0.05424      1.83078        -0.000062      0.000033      0.000042
      4.90854      0.44270      7.21643        -0.000151     -0.000034     -0.000123
      0.41168      1.29500      8.87590        -0.000082      0.000026      0.000071
      4.80836      6.48259      2.12934        -0.000058      0.000004      0.000063
      2.31053      5.46618      2.23709        -0.000051     -0.000015     -0.000085
     -0.37078      4.48089      4.31041         0.000986     -0.000040     -0.000224
     -0.10334      0.72924      4.78114        -0.000017     -0.000017     -0.000031
      2.55030      5.60665      5.68040         0.002132     -0.000719      0.000310
      2.22841      3.05548      5.78377         0.000046      0.000194     -0.000253
 -----------------------------------------------------------------------------------
    total drift:                               -0.001087     -0.001871     -0.003173
```

This is the unstrained structure of polymorph F2. Reduced by its symmetry, with the conventional cell in Å and degrees and one atom of each site, it is:

```
P1; a 7.205, b 7.411, c 9.605, α 96.9, β 96.8, γ 97.3
Y 0.090 0.189 0.506
Sc 0.111 0.690 0.456
Al 0.144 0.962 0.772
Al 0.535 0.123 0.981
Al 0.075 0.645 0.165
Al 0.700 0.524 0.233
Al 0.400 0.745 0.954
Al 0.801 0.860 0.946
Al 0.337 0.398 0.224
Al 0.942 0.272 0.186
Al 0.671 0.484 0.948
Al 0.012 0.573 0.765
Al 0.595 0.190 0.423
Al 0.214 0.027 0.194
Al 0.827 0.196 0.764
Al 0.249 0.343 0.939
Al 0.824 0.922 0.226
Al 0.461 0.786 0.237
Hg 0.562 0.869 0.601
Hg 0.474 0.524 0.612
O 0.471 0.308 0.879
O 0.126 0.922 0.589
O 0.254 0.801 0.099
O 0.057 0.869 0.297
O 0.355 0.938 0.867
O 0.941 0.512 0.290
O 0.851 0.675 0.068
O 0.716 0.050 0.865
O 0.598 0.679 0.872
O 0.483 0.557 0.111
O 0.414 0.244 0.547
O 0.604 0.920 0.085
O 0.293 0.626 0.312
O 0.114 0.415 0.086
O 0.965 0.800 0.816
O 0.049 0.501 0.589
O 0.725 0.323 0.085
O 0.561 0.387 0.333
O 0.827 0.428 0.816
O 0.169 0.244 0.297
O 0.340 0.188 0.085
O 0.226 0.555 0.866
O 0.762 0.139 0.580
O 0.962 0.033 0.093
O 0.818 0.147 0.323
O 0.079 0.186 0.801
O 0.693 0.759 0.315
O 0.431 0.005 0.322
Y has 6 O at 2.22–2.54 Å; Sc has 5 O at 1.99–2.17 Å; Al has 4 to 6 O at 1.72–2.11 Å; Hg has 1 or 2 O at 2.07–2.75 Å.
```

Tensors and directions refer to the frame that has x along a and y in the plane of a and b. In it the conventional cell's vectors, in Å, are:

```
a = 7.2052 0.0001 -0.0024
b = -0.9472 7.3498 0.0005
c = -1.1283 -1.3023 9.4496
```

### The strained cells

Hooke's law in Voigt's notation is σ = C ε, where the indices 1 to 6 stand for xx, yy, zz, yz, xz and xy, and a shear is the engineering strain, twice the tensor's entry. The symmetry of this cell leaves 21 independent constants. Each strain gives six stresses, and 6 strains fix them all. Each is taken with both signs, and half the difference of the two stresses is used, which cancels the stress at rest and the term of second order. In each run the first point has the atoms carried along by the strain, and the later ones relax them at a fixed cell. The last geometry is calculated again, from its own orbitals, since the stress settles later than the energy. The forces' change between such repeats is their noise, and can take them a little over the limit.

Strain 1 is ε₁ = 1%.

```
point 1
DAV:  10    -0.550589639421E+03    0.94814E-06   -0.46841E-06  3184   0.157E-02
   1 F= -.55058964E+03 E0= -.55058964E+03  d E =-.336970E-17
  in kB     -40.40828   -13.35040   -11.07875     0.16675     0.49847    -1.05936
  largest force 192.6 meV/Å
point 2
DAV:  12    -0.550599189217E+03   -0.43668E-06   -0.52774E-06  2968   0.118E-02
   1 F= -.55059919E+03 E0= -.55059919E+03  d E =-.491953E-13
  in kB     -33.78802   -14.18664    -9.90561     0.18872     0.26975    -0.46320
  largest force 15.3 meV/Å
point 3
DAV:  10    -0.550599336126E+03   -0.23841E-05   -0.22021E-05  4072   0.215E-02
   1 F= -.55059934E+03 E0= -.55059934E+03  d E =-.814871E-11
  in kB     -34.19204   -13.91529    -9.68289     0.29031     0.27029    -0.53883
  largest force 11.4 meV/Å
point 4
DAV:  12    -0.550597860561E+03   -0.89179E-06   -0.74235E-06  2992   0.154E-02
   1 F= -.55059786E+03 E0= -.55059786E+03  d E =-.594998-112
  in kB     -34.69322   -13.23881    -9.11502     0.29380     0.23793    -0.36425
  largest force 33.7 meV/Å
point 5
DAV:  16    -0.550599270189E+03    0.26884E-06   -0.15717E-06  2232   0.100E-02
   1 F= -.55059927E+03 E0= -.55059927E+03  d E =-.565886-113
  in kB     -34.40515   -13.80787    -9.63771     0.23417     0.20819    -0.51306
  largest force 12.5 meV/Å
point 6
DAV:  14    -0.550599352512E+03   -0.84183E-08   -0.68276E-08  2080   0.234E-03
   1 F= -.55059935E+03 E0= -.55059935E+03  d E =-.313389-113
  in kB     -34.32357   -13.88788    -9.69964     0.23100     0.22173    -0.50811
  largest force 5.1 meV/Å
point 7
DAV:  14    -0.550599381283E+03   -0.80363E-08   -0.67646E-08  2080   0.233E-03
   1 F= -.55059938E+03 E0= -.55059938E+03  d E =-.114786-113
  in kB     -34.22725   -13.93141    -9.72489     0.23098     0.23911    -0.51487
  largest force 2.2 meV/Å
point 8
DAV:  14    -0.550599381324E+03   -0.31650E-09   -0.15741E-09  2080   0.403E-04
   1 F= -.55059938E+03 E0= -.55059938E+03  d E =-.119650-113
  in kB     -34.22943   -13.93360    -9.72631     0.23079     0.23912    -0.51498
  largest force 4.0 meV/Å
```

The last point's cell, positions and forces are:

```
  volume of cell :      505.41
      direct lattice vectors                 reciprocal lattice vectors
     7.277214000  0.000081500 -0.002430700     0.137421384  0.017886833  0.019037437
    -0.956716000  7.349798600  0.000452600     0.000004739  0.136057612  0.018750919
    -1.139586200 -1.302273000  9.449646400     0.000035348 -0.000001916  0.105828064

 POSITION                                       TOTAL-FORCE (eV/Angst)
 -----------------------------------------------------------------------------------
      2.13255      1.12335      8.30914         0.000383     -0.000222     -0.000214
     -0.64056      6.00715      5.56652         0.000202      0.000125      0.000087
      0.96734      5.76072      0.93740         0.000035     -0.000042     -0.000083
     -0.75887      6.00376      2.80064         0.000162      0.000068      0.000006
      0.69867      5.76518      8.18889         0.000510     -0.000118     -0.000059
      6.02344      3.38611      2.73495         0.000180     -0.000193     -0.000100
      5.46884      4.87671      0.63983         0.000045     -0.000007      0.000126
      4.17306     -0.75933      8.16815         0.000352     -0.000079     -0.000124
      2.71264      3.84989      8.24326         0.000358     -0.000047     -0.000255
      2.84844      3.95384      1.05533         0.000051     -0.000004     -0.000095
      2.14960      1.07678      5.16440         0.000114      0.000206     -0.000010
      3.41389      6.65527      0.80030         0.000155     -0.000003     -0.000151
      1.17237      4.18998      2.95865         0.000134     -0.000141     -0.000022
      0.33744      2.94272      0.81172         0.000086     -0.000007     -0.000097
      5.33109      4.81232      7.72072         0.000500     -0.000138      0.000412
     -0.78585      2.91835      5.57264        -0.000124     -0.000178     -0.000093
      4.87107      2.26793      0.79711         0.000167     -0.000072     -0.000041
      3.32793      2.41039      3.14172         0.000075      0.000075     -0.000051
      4.68872      2.08326      7.71747         0.000253     -0.000113      0.000262
      0.65158      1.40718      2.80660         0.000036      0.000033     -0.000043
      2.19338      1.27260      0.80583         0.000201     -0.000139     -0.000087
      0.13656      2.95438      8.18178         0.000445     -0.000054      0.000215
      4.74325      0.27143      5.47697         0.000034     -0.000040      0.000146
      6.85472      0.12328      0.87040         0.000194      0.000035     -0.000183
      5.45131      0.66072      3.04981         0.000007     -0.000058      0.000010
     -0.51381      0.31672      7.57903         0.000349     -0.000075      0.000002
      3.95340      5.17087      2.96716         0.000257     -0.000191      0.000003
      2.76169     -0.38279      3.03574         0.000166      0.000063     -0.000152
     -0.74915      6.05878      7.30285        -0.000091      0.000073     -0.000120
      2.65648     -0.37423      9.27293         0.000057     -0.000035      0.000072
     -0.26300      4.53066      1.55606        -0.000025      0.000013      0.000032
      4.32497      3.54525      2.19569        -0.000031      0.000058     -0.000032
      1.11908      4.22805      9.01623        -0.000213      0.000034      0.000119
      3.92621      5.08724      8.93147         0.000128     -0.000041      0.000105
      1.81688      2.63317      2.12436         0.000045     -0.000036     -0.000207
      6.38020      1.76145      1.75543        -0.000042     -0.000105      0.000002
      3.34597      2.31721      8.94416         0.000047      0.000138      0.000091
     -1.31966      3.20982      7.23824        -0.000041      0.000142     -0.000265
      3.66431      0.84174      3.99584         0.000031     -0.000055      0.000090
      1.30699     -0.05565      1.82983         0.000100      0.000018      0.000034
      4.97201      0.43924      7.21863        -0.000308      0.000086     -0.000092
      0.42424      1.29548      8.88120        -0.000233      0.000024      0.000147
      4.85530      6.48123      2.12655         0.000011      0.000124     -0.000023
      2.33128      5.46259      2.24183        -0.000136      0.000067      0.000008
     -0.37796      4.47967      4.30780        -0.000774     -0.000351     -0.000154
     -0.10214      0.72973      4.77838        -0.000240     -0.000118      0.000103
      2.57035      5.61013      5.69190        -0.003867      0.000647      0.000438
      2.24516      3.05626      5.77310         0.000253      0.000633      0.000241
 -----------------------------------------------------------------------------------
    total drift:                               -0.001952     -0.000971     -0.002573
```

Strain 1 reversed is ε₁ = −1%.

```
point 1
DAV:  10    -0.550585642048E+03   -0.13279E-05   -0.27628E-06  2768   0.141E-02
   1 F= -.55058564E+03 E0= -.55058564E+03  d E =-.146488E-47
  in kB      38.54182     9.84430     7.42493     0.17131    -0.59856     1.41823
  largest force 208.8 meV/Å
point 2
DAV:   8    -0.550596127280E+03    0.14183E-05   -0.16785E-05  3760   0.205E-02
   1 F= -.55059613E+03 E0= -.55059613E+03  d E =-.227343E-18
  in kB      31.03730     9.84582     5.45374     0.06390    -0.31504     0.45671
  largest force 44.9 meV/Å
point 3
DAV:  10    -0.550594712158E+03    0.22962E-05   -0.12673E-05  4024   0.325E-02
   1 F= -.55059471E+03 E0= -.55059471E+03  d E =-.675555E-18
  in kB      30.97357    10.77026     5.43206     0.10008     0.23782     0.45795
  largest force 54.2 meV/Å
point 4
DAV:  11    -0.550596122677E+03   -0.10635E-05   -0.47569E-06  2688   0.164E-02
   1 F= -.55059612E+03 E0= -.55059612E+03  d E =-.353029E-15
  in kB      31.64377    10.49786     5.84344     0.09299    -0.20937     0.46385
  largest force 22.4 meV/Å
point 5
DAV:  14    -0.550596208769E+03   -0.20769E-07   -0.34793E-07  2080   0.494E-03
   1 F= -.55059621E+03 E0= -.55059621E+03  d E =-.704429E-15
  in kB      31.64594    10.50264     5.92664     0.10237    -0.19404     0.55895
  largest force 9.1 meV/Å
point 6
DAV:  14    -0.550596275045E+03   -0.50604E-08   -0.91328E-08  2080   0.269E-03
   1 F= -.55059628E+03 E0= -.55059628E+03  d E =-.709493E-15
  in kB      31.76879    10.62767     6.14399     0.08936    -0.19104     0.68395
  largest force 9.7 meV/Å
point 7
DAV:  14    -0.550596203867E+03    0.34197E-08   -0.12688E-07  2176   0.334E-03
   1 F= -.55059620E+03 E0= -.55059620E+03  d E =-.484775E-15
  in kB      31.83312    10.90808     6.50747     0.04098    -0.19863     0.86348
  largest force 9.4 meV/Å
point 8
DAV:  14    -0.550596313450E+03   -0.30213E-07   -0.12633E-07  2080   0.323E-03
   1 F= -.55059631E+03 E0= -.55059631E+03  d E =-.669228E-15
  in kB      31.71393    10.72168     6.20355     0.06814    -0.22821     0.68196
  largest force 4.0 meV/Å
point 9
DAV:  14    -0.550596313510E+03    0.21395E-07   -0.60158E-08  2080   0.253E-03
   1 F= -.55059631E+03 E0= -.55059631E+03  d E =-.786472E-15
  in kB      31.68245    10.66275     6.12086     0.08402    -0.24582     0.64058
  largest force 6.7 meV/Å
point 10
DAV:  14    -0.550596317609E+03   -0.97571E-08   -0.38901E-08  2056   0.175E-03
   1 F= -.55059632E+03 E0= -.55059632E+03  d E =-.753345E-15
  in kB      31.67839    10.70061     6.16773     0.07643    -0.23736     0.66148
  largest force 1.1 meV/Å
point 11
DAV:  14    -0.550596317619E+03   -0.38926E-09   -0.16591E-09  2032   0.427E-04
   1 F= -.55059632E+03 E0= -.55059632E+03  d E =-.753222E-15
  in kB      31.67933    10.70141     6.16876     0.07647    -0.23741     0.66125
  largest force 1.0 meV/Å
```

The last point's cell, positions and forces are:

```
  volume of cell :      495.40
      direct lattice vectors                 reciprocal lattice vectors
     7.133110800  0.000081500 -0.002430700     0.140197572  0.017886834  0.019037438
    -0.937771200  7.349798600  0.000452600     0.000004835  0.136057612  0.018750919
    -1.117020200 -1.302273000  9.449646400     0.000036062 -0.000001916  0.105828064

 POSITION                                       TOTAL-FORCE (eV/Angst)
 -----------------------------------------------------------------------------------
      2.08925      1.11771      8.29504        -0.000011     -0.000199     -0.000174
     -0.62101      6.00759      5.56045        -0.000083      0.000004      0.000070
      0.94326      5.76189      0.93260        -0.000042      0.000114     -0.000141
     -0.73673      6.00404      2.81146         0.000219      0.000061      0.000133
      0.68181      5.77001      8.19350         0.000059      0.000113     -0.000034
      5.91564      3.37814      2.74711         0.000187     -0.000052      0.000085
      5.36192      4.87182      0.64665         0.000093     -0.000032      0.000028
      4.09291     -0.76212      8.17691        -0.000167      0.000034      0.000012
      2.65484      3.85307      8.23787        -0.000103      0.000159     -0.000005
      2.80947      3.95038      1.03908         0.000181     -0.000104     -0.000241
      2.11657      1.07742      5.18201         0.000071      0.000011      0.000044
      3.35111      6.64690      0.80798         0.000021      0.000084      0.000083
      1.16273      4.19140      2.94607         0.000139     -0.000042     -0.000381
      0.32898      2.93953      0.81214         0.000019     -0.000019     -0.000071
      5.21248      4.81536      7.70554        -0.000087      0.000013      0.000054
     -0.78367      2.91821      5.56100        -0.000402     -0.000070     -0.000171
      4.77549      2.26258      0.79962        -0.000046     -0.000097     -0.000011
      3.26564      2.41601      3.15114         0.000042     -0.000014      0.000077
      4.57203      2.08621      7.70904        -0.000024      0.000071      0.000106
      0.64406      1.40790      2.81419         0.000137     -0.000047     -0.000011
      2.15746      1.26892      0.80839         0.000146     -0.000076     -0.000088
      0.12068      2.95350      8.17908        -0.000153      0.000100     -0.000074
      4.66225      0.25951      5.47346        -0.000024      0.000022      0.000151
      6.73102      0.12252      0.87550         0.000201      0.000038     -0.000023
      5.33257      0.65957      3.05292        -0.000026     -0.000083      0.000017
     -0.50772      0.32361      7.56561        -0.000060      0.000057      0.000013
      3.88211      5.16901      2.98294         0.000200     -0.000091     -0.000043
      2.70811     -0.38450      3.04079         0.000105     -0.000003      0.000007
     -0.74032      6.06701      7.28863        -0.000125      0.000063      0.000078
      2.60637     -0.37140      9.27278        -0.000038      0.000033      0.000035
     -0.25109      4.52489      1.56980         0.000001      0.000018     -0.000022
      4.24310      3.55278      2.20099        -0.000080      0.000005     -0.000012
      1.07861      4.23410      9.00961        -0.000059      0.000028      0.000017
      3.84941      5.08573      8.94104        -0.000043      0.000040      0.000038
      1.78519      2.62872      2.11362        -0.000026     -0.000000      0.000019
      6.25179      1.75689      1.76337        -0.000025      0.000016     -0.000007
      3.26191      2.32300      8.96614        -0.000053      0.000040      0.000062
     -1.31265      3.21599      7.21916        -0.000036      0.000043     -0.000004
      3.59618      0.84630      3.99533        -0.000014     -0.000010      0.000013
      1.28558     -0.05258      1.83211        -0.000019      0.000033      0.000004
      4.84394      0.44606      7.21443        -0.000087      0.000013      0.000017
      0.39834      1.29474      8.87049        -0.000095      0.000047      0.000083
      4.76100      6.48467      2.13260        -0.000041      0.000082      0.000022
      2.28932      5.47020      2.23157        -0.000077      0.000053     -0.000026
     -0.36310      4.48189      4.31279         0.000259      0.000211     -0.000026
     -0.10301      0.72851      4.78400        -0.000052     -0.000012     -0.000029
      2.54812      5.59823      5.66471        -0.000424     -0.000246     -0.000439
      2.21287      3.05468      5.79333         0.000441     -0.000409      0.000767
 -----------------------------------------------------------------------------------
    total drift:                                0.000014      0.000206     -0.001935
```

Strain 2 is ε₂ = 1%.

```
point 1
DAV:  10    -0.550580892523E+03    0.10552E-05   -0.37415E-06  2952   0.149E-02
   1 F= -.55058089E+03 E0= -.55058089E+03  d E =-.265579E-29
  in kB     -13.46313   -46.03527   -10.87226     0.16372    -0.54481     0.81299
  largest force 219.2 meV/Å
point 2
DAV:  12    -0.550594572474E+03    0.14220E-05   -0.97890E-06  3992   0.265E-02
   1 F= -.55059457E+03 E0= -.55059457E+03  d E =-.856729E-20
  in kB     -14.14285   -35.09497    -8.69537     0.32294    -0.62255     1.68933
  largest force 70.5 meV/Å
point 3
DAV:  12    -0.550594289484E+03    0.35657E-06   -0.46720E-06  3040   0.251E-02
   1 F= -.55059429E+03 E0= -.55059429E+03  d E =-.282037E-14
  in kB     -14.12300   -34.67004   -10.08334     0.25104    -1.06525     0.77292
  largest force 66.1 meV/Å
point 4
DAV:  12    -0.550596638271E+03   -0.16608E-05   -0.15696E-05  3704   0.251E-02
   1 F= -.55059664E+03 E0= -.55059664E+03  d E =-.542061E-11
  in kB     -14.21368   -35.77126    -9.16805     0.24226    -0.71441     1.35947
  largest force 18.0 meV/Å
point 5
DAV:  14    -0.550596936792E+03   -0.79224E-07   -0.12164E-06  2128   0.632E-03
   1 F= -.55059694E+03 E0= -.55059694E+03  d E =-.240072-110
  in kB     -14.10478   -36.02294    -9.55020     0.24791    -0.73636     1.24691
  largest force 10.2 meV/Å
point 6
DAV:  14    -0.550596625784E+03   -0.19250E-06   -0.23603E-06  2560   0.833E-03
   1 F= -.55059663E+03 E0= -.55059663E+03  d E =-.117053-107
  in kB     -14.06639   -36.43433    -9.90913     0.29240    -0.85407     1.09946
  largest force 14.3 meV/Å
point 7
DAV:  14    -0.550596921556E+03   -0.32123E-07   -0.14686E-07  2088   0.385E-03
   1 F= -.55059692E+03 E0= -.55059692E+03  d E =-.364837-108
  in kB     -14.13417   -36.16898    -9.65710     0.26597    -0.79162     1.18947
  largest force 4.1 meV/Å
point 8
DAV:  14    -0.550596937398E+03   -0.13231E-07   -0.34196E-08  2080   0.165E-03
   1 F= -.55059694E+03 E0= -.55059694E+03  d E =-.461388-108
  in kB     -14.14286   -36.14305    -9.62586     0.26271    -0.79287     1.20356
  largest force 3.3 meV/Å
point 9
DAV:  14    -0.550596880037E+03    0.36380E-11   -0.24151E-07  2080   0.378E-03
   1 F= -.55059688E+03 E0= -.55059688E+03  d E =-.143834-108
  in kB     -14.19176   -35.86822    -9.36844     0.23648    -0.74335     1.30427
  largest force 11.6 meV/Å
point 10
DAV:  14    -0.550596949700E+03   -0.93762E-07   -0.48722E-07  2080   0.531E-03
   1 F= -.55059695E+03 E0= -.55059695E+03  d E =-.297349-108
  in kB     -14.15365   -36.08403    -9.57165     0.25653    -0.77629     1.22322
  largest force 13.5 meV/Å
point 11
DAV:  14    -0.550596935850E+03   -0.40818E-07   -0.17231E-07  2056   0.360E-03
   1 F= -.55059694E+03 E0= -.55059694E+03  d E =-.151794-108
  in kB     -14.16444   -35.96034    -9.45843     0.24283    -0.76192     1.25264
  largest force 3.3 meV/Å
point 12
DAV:  14    -0.550596936219E+03   -0.18190E-09   -0.30337E-09  2032   0.560E-04
   1 F= -.55059694E+03 E0= -.55059694E+03  d E =-.150724-108
  in kB     -14.17565   -35.97643    -9.47447     0.24206    -0.76276     1.25342
  largest force 4.0 meV/Å
```

The last point's cell, positions and forces are:

```
  volume of cell :      505.41
      direct lattice vectors                 reciprocal lattice vectors
     7.205162400  0.000082300 -0.002430700     0.138795597  0.017709736  0.019037438
    -0.947243600  7.423296600  0.000452600     0.000004787  0.134710507  0.018750919
    -1.128303200 -1.315295700  9.449646400     0.000035702 -0.000001897  0.105828064

 POSITION                                       TOTAL-FORCE (eV/Angst)
 -----------------------------------------------------------------------------------
      2.11039      1.13196      8.30629         0.000105     -0.000007      0.000007
     -0.63608      6.07897      5.55948         0.000066     -0.000074      0.000119
      0.96072      5.81320      0.93852         0.000155      0.000046     -0.000072
     -0.74850      6.05714      2.79934         0.000123      0.000032     -0.000125
      0.68267      5.82615      8.19286         0.000094     -0.000094     -0.000055
      5.96914      3.41797      2.73994         0.000157     -0.000083     -0.000058
      5.42273      4.91587      0.62990         0.000086      0.000006      0.000015
      4.13329     -0.77031      8.17442         0.000068     -0.000045      0.000050
      2.67646      3.88631      8.24214         0.000068     -0.000002     -0.000057
      2.83471      3.98262      1.05507         0.000096      0.000006      0.000041
      2.12719      1.11332      5.16625        -0.000006     -0.000172      0.000012
      3.39042      6.71364      0.79951         0.000068     -0.000029      0.000046
      1.16559      4.23023      2.95554         0.000020     -0.000044     -0.000031
      0.33977      2.96720      0.81800         0.000133     -0.000041     -0.000080
      5.26822      4.86047      7.71116         0.000137      0.000004     -0.000087
     -0.78459      2.96662      5.56918         0.000257      0.000049     -0.000051
      4.82756      2.28790      0.79726         0.000143     -0.000010     -0.000032
      3.29955      2.43219      3.14523         0.000102     -0.000059     -0.000105
      4.62859      2.10371      7.71128         0.000187      0.000013     -0.000068
      0.64679      1.41667      2.80920         0.000076      0.000159      0.000048
      2.17717      1.27916      0.80967         0.000142     -0.000040      0.000002
      0.12161      2.98233      8.18849         0.000110      0.000016     -0.000102
      4.69316      0.26710      5.48195         0.000109      0.000244     -0.000086
      6.79344      0.11861      0.87754         0.000110     -0.000075     -0.000051
      5.39107      0.66422      3.05539         0.000051     -0.000021      0.000016
     -0.51346      0.31986      7.57504         0.000023     -0.000029      0.000049
      3.92059      5.22076      2.97037         0.000125      0.000008     -0.000197
      2.73809     -0.39330      3.03863         0.000385      0.000101     -0.000213
     -0.75519      6.12436      7.29515         0.000192      0.000012     -0.000005
      2.62920     -0.37394      9.27098         0.000107     -0.000020     -0.000102
     -0.25700      4.56825      1.55816         0.000072      0.000031     -0.000095
      4.28190      3.58358      2.20211         0.000059     -0.000005     -0.000090
      1.09067      4.28093      9.00336         0.000125     -0.000020     -0.000082
      3.87737      5.13301      8.93997         0.000089      0.000012     -0.000090
      1.79881      2.65268      2.11943         0.000178     -0.000077     -0.000076
      6.31430      1.77404      1.76140         0.000107     -0.000045     -0.000085
      3.29724      2.34704      8.95792         0.000056     -0.000023     -0.000031
     -1.32362      3.24950      7.23341         0.000140     -0.000053      0.000057
      3.62351      0.85149      3.99305         0.000136      0.000036     -0.000016
      1.29642     -0.05790      1.82820         0.000146     -0.000017     -0.000050
      4.89963      0.45213      7.22680         0.000129     -0.000072     -0.000002
      0.40936      1.31230      8.87171         0.000123     -0.000019     -0.000060
      4.80631      6.55326      2.13671         0.000076     -0.000014     -0.000037
      2.30632      5.51394      2.24133         0.000177      0.000010     -0.000069
     -0.38285      4.53712      4.30939         0.000492     -0.000608      0.000089
     -0.09589      0.74819      4.79208         0.000150     -0.000079      0.000012
      2.62946      5.64220      5.66583        -0.003827      0.000530      0.001126
      2.24592      3.09839      5.76000        -0.001918      0.000560      0.000668
 -----------------------------------------------------------------------------------
    total drift:                               -0.001711     -0.001198     -0.002530
```

Strain 2 reversed is ε₂ = −1%.

```
point 1
DAV:  10    -0.550575417217E+03   -0.11390E-05   -0.30121E-06  2960   0.143E-02
   1 F= -.55057542E+03 E0= -.55057542E+03  d E =-.243777E-52
  in kB       9.72198    45.08962     7.19172     0.13905     0.61446    -0.74906
  largest force 246.8 meV/Å
point 2
DAV:  12    -0.550591268396E+03    0.11286E-05   -0.16033E-05  4136   0.237E-02
   1 F= -.55059127E+03 E0= -.55059127E+03  d E =-.242397E-34
  in kB      11.04749    32.61267     5.04710    -0.18503     0.68969    -1.73413
  largest force 60.5 meV/Å
point 3
DAV:  12    -0.550592541426E+03   -0.21216E-06   -0.62648E-06  3088   0.168E-02
   1 F= -.55059254E+03 E0= -.55059254E+03  d E =-.141126E-23
  in kB      10.57979    32.72216     6.01146     0.25453     0.89499    -1.33420
  largest force 37.7 meV/Å
point 4
DAV:  11    -0.550593074984E+03   -0.20958E-05   -0.44704E-06  3272   0.189E-02
   1 F= -.55059307E+03 E0= -.55059307E+03  d E =-.121078E-15
  in kB      10.74274    33.31724     5.68167     0.11206     0.76327    -1.45065
  largest force 17.9 meV/Å
point 5
DAV:  14    -0.550584100231E+03   -0.30358E-06   -0.54218E-06  3408   0.113E-02
   1 F= -.55058410E+03 E0= -.55058410E+03  d E =-.170406E-35
  in kB      11.80541    32.79118     4.37392    -0.11002     0.68879    -2.34057
  largest force 134.1 meV/Å
point 6
DAV:  14    -0.550592866313E+03   -0.34082E-06   -0.60814E-06  3352   0.106E-02
   1 F= -.55059287E+03 E0= -.55059287E+03  d E =-.312573E-34
  in kB      10.79838    33.08570     5.44286     0.11124     0.74747    -1.58280
  largest force 15.7 meV/Å
point 7
DAV:  14    -0.550593036299E+03   -0.84619E-08   -0.47647E-08  2080   0.234E-03
   1 F= -.55059304E+03 E0= -.55059304E+03  d E =-.160330E-33
  in kB      10.73059    33.18824     5.59132     0.10807     0.76348    -1.47827
  largest force 7.0 meV/Å
point 8
DAV:  14    -0.550593049826E+03    0.14891E-06   -0.12956E-07  2080   0.474E-03
   1 F= -.55059305E+03 E0= -.55059305E+03  d E =-.124234E-33
  in kB      10.72725    33.19351     5.58190     0.10024     0.78069    -1.45281
  largest force 10.1 meV/Å
point 9
DAV:  14    -0.550593063306E+03    0.16353E-07   -0.66994E-08  2080   0.274E-03
   1 F= -.55059306E+03 E0= -.55059306E+03  d E =-.271220E-33
  in kB      10.70743    33.15798     5.59802     0.10073     0.74802    -1.43723
  largest force 5.1 meV/Å
point 10
DAV:  14    -0.550593063268E+03    0.47658E-09   -0.19314E-09  2056   0.462E-04
   1 F= -.55059306E+03 E0= -.55059306E+03  d E =-.276724E-33
  in kB      10.70882    33.15935     5.59988     0.10113     0.74774    -1.43753
  largest force 6.7 meV/Å
```

The last point's cell, positions and forces are:

```
  volume of cell :      495.40
      direct lattice vectors                 reciprocal lattice vectors
     7.205162400  0.000080700 -0.002430700     0.138795597  0.018067509  0.019037438
    -0.947243600  7.276300600  0.000452600     0.000004786  0.137431932  0.018750920
    -1.128303200 -1.289250300  9.449646400     0.000035702 -0.000001935  0.105828064

 POSITION                                       TOTAL-FORCE (eV/Angst)
 -----------------------------------------------------------------------------------
      2.11074      1.10952      8.29787        -0.000006      0.000479      0.000039
     -0.62809      5.93611      5.56877        -0.000207      0.000616     -0.000527
      0.95178      5.70873      0.93110         0.000180     -0.000192      0.000204
     -0.74698      5.95070      2.81262        -0.000162     -0.000297     -0.001068
      0.69736      5.70898      8.18898        -0.000439      0.000009     -0.000059
      5.97048      3.34672      2.74189         0.000210      0.000081     -0.000206
      5.40864      4.83155      0.65610         0.001025     -0.000232     -0.001176
      4.13064     -0.75067      8.16862        -0.000160     -0.000250      0.000478
      2.69030      3.81642      8.23813        -0.000520     -0.000460      0.000279
      2.82550      3.91993      1.03918         0.000205     -0.000060      0.000299
      2.14405      1.03834      5.18147        -0.000873      0.000095      0.000128
      3.37712      6.58817      0.80745        -0.000198     -0.000234      0.000181
      1.16940      4.15148      2.94831         0.000086      0.000179      0.000297
      0.32793      2.91447      0.80554         0.000113      0.000010      0.000207
      5.27423      4.76671      7.71627        -0.000371      0.000400     -0.000720
     -0.78499      2.87163      5.56485         0.000003      0.001396      0.000400
      4.82040      2.24140      0.79920         0.000103      0.000127     -0.000110
      3.29508      2.39377      3.14847         0.000045     -0.000092      0.000006
      4.63132      2.06491      7.71453        -0.000330      0.000047     -0.000275
      0.64878      1.39891      2.81194         0.000089     -0.000461     -0.000512
      2.17546      1.26130      0.80512        -0.000052     -0.000073      0.000067
      0.13524      2.92614      8.17220        -0.000236     -0.000084      0.000082
      4.71853      0.26564      5.46641        -0.000969      0.000165      0.000309
      6.79460      0.12653      0.86755        -0.000119     -0.000195      0.000064
      5.39272      0.65585      3.04544         0.000013      0.000310      0.000153
     -0.50836      0.32062      7.57149        -0.000196     -0.000259      0.000176
      3.91543      5.11932      2.97953         0.000475      0.000135     -0.000197
      2.73224     -0.37312      3.03689         0.000395     -0.000273      0.000123
     -0.73652      6.00114      7.29790         0.000280      0.000050     -0.000513
      2.63383     -0.37099      9.27468        -0.000235     -0.000078     -0.000191
     -0.25603      4.48690      1.56761        -0.000122     -0.000130      0.000242
      4.28718      3.51383      2.19516        -0.000009     -0.000160      0.000505
      1.10688      4.18110      9.02242        -0.000525      0.000263     -0.000112
      3.89710      5.04024      8.93194        -0.000177      0.000194      0.000185
      1.80504      2.60833      2.11896        -0.000181     -0.000127      0.000404
      6.31893      1.74414      1.75625        -0.000217     -0.000000      0.000308
      3.31061      2.29309      8.95290        -0.000266     -0.000117      0.000280
     -1.30952      3.17590      7.22423        -0.000386      0.000077      0.000293
      3.64259      0.83495      3.99712        -0.000930      0.000136      0.000186
      1.29661     -0.05061      1.83364        -0.000166     -0.000013      0.000064
      4.91708      0.43241      7.20404        -0.000089      0.000128      0.000707
      0.41316      1.27854      8.87992        -0.000279      0.000050     -0.000009
      4.81076      6.41187      2.12127        -0.000302      0.000395      0.000389
      2.31502      5.41835      2.23327        -0.000143     -0.000068      0.000110
     -0.35849      4.42445      4.31142        -0.000722     -0.000086      0.000139
     -0.11151      0.70990      4.76992         0.000424      0.000399     -0.000088
      2.45760      5.57557      5.69799         0.006351     -0.002141     -0.000043
      2.21829      3.01285      5.80808        -0.000412      0.000340     -0.001499
 -----------------------------------------------------------------------------------
    total drift:                                0.000255      0.001275     -0.002962
```

Strain 3 is ε₃ = 1%.

```
point 1
DAV:  10    -0.550589242261E+03    0.29448E-06   -0.48078E-06  3120   0.164E-02
   1 F= -.55058924E+03 E0= -.55058924E+03  d E =-.409471E-25
  in kB     -11.05680   -10.78806   -40.80943    -0.09580     0.30315     0.48390
  largest force 220.1 meV/Å
point 2
DAV:  11    -0.550609785280E+03   -0.15292E-05   -0.16820E-05  4352   0.216E-02
   1 F= -.55060979E+03 E0= -.55060979E+03  d E =-.233397E-36
  in kB      -9.74291    -9.12411   -26.61565     0.53101     0.51523     1.64714
  largest force 37.8 meV/Å
point 3
DAV:  11    -0.550610157577E+03   -0.11834E-05   -0.10657E-05  3792   0.305E-02
   1 F= -.55061016E+03 E0= -.55061016E+03  d E =-.123022E-22
  in kB      -9.78217    -9.50701   -27.33381     0.32368     0.22275     1.29301
  largest force 18.2 meV/Å
point 4
DAV:   8    -0.550610336377E+03   -0.11164E-05   -0.62486E-06  2960   0.153E-02
   1 F= -.55061034E+03 E0= -.55061034E+03  d E =-.113719E-20
  in kB      -9.82488    -9.48738   -27.70942     0.34621     0.35277     1.39745
  largest force 12.1 meV/Å
point 5
DAV:  14    -0.550608067119E+03    0.24980E-06   -0.30757E-07  2216   0.535E-03
   1 F= -.55060807E+03 E0= -.55060807E+03  d E =-.224122E-21
  in kB      -9.66977    -8.75529   -27.78632     0.40762     0.92398     1.97580
  largest force 88.6 meV/Å
point 6
DAV:  14    -0.550610348361E+03   -0.77129E-06   -0.12801E-06  2208   0.109E-02
   1 F= -.55061035E+03 E0= -.55061035E+03  d E =-.135196E-18
  in kB      -9.78248    -9.30669   -27.56148     0.36437     0.42179     1.48387
  largest force 6.5 meV/Å
point 7
DAV:  14    -0.550610361490E+03    0.17753E-08   -0.52809E-08  2072   0.210E-03
   1 F= -.55061036E+03 E0= -.55061036E+03  d E =-.164819E-18
  in kB      -9.78558    -9.29905   -27.50935     0.35974     0.38876     1.46444
  largest force 2.3 meV/Å
point 8
DAV:  14    -0.550610361516E+03    0.43656E-10   -0.25176E-09  2080   0.468E-04
   1 F= -.55061036E+03 E0= -.55061036E+03  d E =-.165822E-18
  in kB      -9.78429    -9.29743   -27.50754     0.35982     0.38883     1.46440
  largest force 3.4 meV/Å
```

The last point's cell, positions and forces are:

```
  volume of cell :      505.41
      direct lattice vectors                 reciprocal lattice vectors
     7.205162400  0.000081500 -0.002455000     0.138795597  0.017886834  0.018848948
    -0.947243600  7.349798600  0.000457100     0.000004787  0.136057612  0.018565266
    -1.128303200 -1.302273000  9.544142900     0.000035702 -0.000001915  0.104780261

 POSITION                                       TOTAL-FORCE (eV/Angst)
 -----------------------------------------------------------------------------------
      2.10935      1.12297      8.40489        -0.000220     -0.000126      0.000541
     -0.62805      6.00627      5.62051         0.000237     -0.000299      0.000365
      0.95325      5.76077      0.95267        -0.000034     -0.000027      0.000325
     -0.75492      6.00444      2.82976        -0.000264     -0.000185     -0.000237
      0.68555      5.76701      8.28306        -0.000376      0.000103     -0.000226
      5.96174      3.38187      2.76306        -0.000063     -0.000030     -0.000461
      5.41990      4.87407      0.64596        -0.000131      0.000097     -0.000066
      4.13737     -0.75505      8.26192         0.000315      0.000704      0.000883
      2.68272      3.85146      8.34009        -0.000431     -0.000306     -0.000277
      2.82021      3.95224      1.06948        -0.000025     -0.000308      0.000587
      2.13249      1.08104      5.20629        -0.000093     -0.000393      0.000317
      3.38161      6.65644      0.80843        -0.000055      0.000019     -0.000218
      1.15890      4.19018      2.98263         0.000099     -0.000043     -0.000149
      0.33126      2.94100      0.82961        -0.000040      0.000140      0.000530
      5.27430      4.81622      7.78946         0.001495     -0.000755      0.001045
     -0.77395      2.92900      5.63092        -0.000745      0.000369      0.000568
      4.82366      2.26720      0.80795        -0.000239      0.000011      0.000070
      3.29262      2.40980      3.16487        -0.000272     -0.000150     -0.000969
      4.63278      2.08389      7.78789        -0.000097      0.000395     -0.000102
      0.64380      1.40596      2.83193        -0.000006     -0.000238     -0.000207
      2.17254      1.26963      0.81768        -0.000099     -0.000155     -0.000348
      0.12174      2.95262      8.27831        -0.000207      0.000096     -0.000350
      4.70560      0.26918      5.53464         0.000880      0.000813      0.001408
      6.78873      0.12346      0.89045        -0.000231      0.000049      0.000871
      5.38658      0.65712      3.08259         0.000250     -0.000244      0.000163
     -0.50790      0.31716      7.65549         0.000354      0.000104     -0.000108
      3.91451      5.17022      2.98726        -0.000187     -0.000071     -0.001449
      2.73233     -0.38448      3.06090        -0.000564     -0.000158      0.000183
     -0.73647      6.06329      7.36089        -0.001143      0.000138      0.000351
      2.63036     -0.37340      9.36966         0.000117     -0.000136      0.000332
     -0.26194      4.52792      1.58232        -0.000186      0.000049      0.000039
      4.27672      3.54530      2.20897        -0.000087     -0.000083     -0.000269
      1.09508      4.23173      9.11249        -0.000122      0.000270      0.000678
      3.89118      5.08914      9.02947         0.000288      0.000056      0.000371
      1.79662      2.63096      2.13494         0.000280     -0.000286     -0.000491
      6.31252      1.75975      1.77792         0.000022     -0.000167      0.000068
      3.31455      2.31983      9.04510         0.000429      0.000452     -0.000046
     -1.30873      3.21341      7.30168         0.000296     -0.000048     -0.000490
      3.62673      0.84292      4.02311         0.000102     -0.000789     -0.000220
      1.29446     -0.05287      1.84686         0.000182      0.000103      0.000088
      4.91180      0.43994      7.28759        -0.001107     -0.000378     -0.001109
      0.40487      1.29161      8.97500        -0.000290     -0.000255      0.000631
      4.80132      6.48601      2.14227        -0.000058      0.000338     -0.000513
      2.30243      5.46218      2.25680        -0.000092      0.000304      0.000239
     -0.38395      4.48359      4.34226         0.001893      0.000728     -0.000111
     -0.09961      0.72720      4.81304        -0.000733      0.000535     -0.001426
      2.61729      5.59342      5.73110        -0.001421     -0.001620     -0.002586
      2.24416      3.05301      5.83730         0.002378      0.001378      0.001777
 -----------------------------------------------------------------------------------
    total drift:                                0.000276     -0.001182     -0.000584
```

Strain 3 reversed is ε₃ = −1%.

```
point 1
DAV:  10    -0.550585486330E+03   -0.47007E-06   -0.24257E-06  2848   0.130E-02
   1 F= -.55058549E+03 E0= -.55058549E+03  d E =-.387276E-32
  in kB       7.45042     7.28698    38.48025     0.30130    -0.32437    -0.38152
  largest force 255.0 meV/Å
point 2
DAV:  12    -0.550603577353E+03    0.12116E-05   -0.57000E-06  3488   0.211E-02
   1 F= -.55060358E+03 E0= -.55060358E+03  d E =-.504510E-19
  in kB       6.55169     4.59377    23.31655    -0.36900    -0.59324    -1.79843
  largest force 68.6 meV/Å
point 3
DAV:  12    -0.550604497875E+03    0.88890E-06   -0.19127E-05  3992   0.354E-02
   1 F= -.55060450E+03 E0= -.55060450E+03  d E =-.185006E-32
  in kB       5.65512     6.62279    23.08262    -0.08072    -0.27347    -1.10842
  largest force 63.0 meV/Å
point 4
DAV:  10    -0.550606565902E+03   -0.22583E-06   -0.45644E-06  3632   0.132E-02
   1 F= -.55060657E+03 E0= -.55060657E+03  d E =-.124613E-26
  in kB       6.13881     6.28900    25.14377    -0.16489    -0.40466    -1.22248
  largest force 18.9 meV/Å
point 5
DAV:  14    -0.550605948420E+03   -0.14879E-07   -0.28709E-07  2272   0.499E-03
   1 F= -.55060595E+03 E0= -.55060595E+03  d E =-.129344E-21
  in kB       6.49047     5.38014    25.03366    -0.17580    -0.47036    -1.50198
  largest force 35.1 meV/Å
point 6
DAV:  14    -0.550606672009E+03    0.31410E-07   -0.22213E-07  2208   0.444E-03
   1 F= -.55060667E+03 E0= -.55060667E+03  d E =-.245460E-20
  in kB       6.15101     5.94380    24.76877    -0.17709    -0.43291    -1.29183
  largest force 6.5 meV/Å
point 7
DAV:  14    -0.550606635732E+03   -0.87930E-08   -0.84322E-08  2072   0.303E-03
   1 F= -.55060664E+03 E0= -.55060664E+03  d E =-.886395E-20
  in kB       6.22366     5.82961    24.66177    -0.17223    -0.40989    -1.33874
  largest force 5.1 meV/Å
point 8
DAV:  14    -0.550606660448E+03   -0.17033E-07   -0.47494E-08  2072   0.216E-03
   1 F= -.55060666E+03 E0= -.55060666E+03  d E =-.106226E-19
  in kB       6.18644     5.87050    24.67741    -0.17090    -0.42496    -1.31967
  largest force 2.7 meV/Å
point 9
DAV:  14    -0.550606660453E+03   -0.19281E-09   -0.20144E-09  2080   0.455E-04
   1 F= -.55060666E+03 E0= -.55060666E+03  d E =-.111583E-19
  in kB       6.18674     5.87103    24.67761    -0.17076    -0.42481    -1.32011
  largest force 3.8 meV/Å
```

The last point's cell, positions and forces are:

```
  volume of cell :      495.40
      direct lattice vectors                 reciprocal lattice vectors
     7.205162400  0.000081500 -0.002406400     0.138795597  0.017886834  0.019229735
    -0.947243600  7.349798600  0.000448100     0.000004787  0.136057612  0.018940322
    -1.128303200 -1.302273000  9.355149900     0.000035702 -0.000001916  0.106897035

 POSITION                                       TOTAL-FORCE (eV/Angst)
 -----------------------------------------------------------------------------------
      2.11259      1.11793      8.19945        -0.000025      0.000017     -0.000035
     -0.63450      6.00849      5.50783        -0.000055      0.000069     -0.000106
      0.95780      5.76168      0.91711        -0.000021      0.000043     -0.000051
     -0.74127      6.00375      2.78278        -0.000126      0.000084      0.000072
      0.69533      5.76789      8.09945        -0.000055      0.000029      0.000036
      5.97718      3.38263      2.71862         0.000009     -0.000078      0.000090
      5.41037      4.87408      0.64152        -0.000036     -0.000006     -0.000008
      4.12760     -0.76650      8.08305        -0.000103     -0.000000     -0.000076
      2.68489      3.85157      8.14088        -0.000084      0.000031     -0.000073
      2.83836      3.95204      1.02477        -0.000128      0.000044     -0.000163
      2.13550      1.07275      5.13711        -0.000113     -0.000042      0.000103
      3.38481      6.64578      0.79942        -0.000075      0.000042      0.000052
      1.17516      4.19134      2.92145        -0.000051     -0.000025      0.000081
      0.33568      2.94131      0.79432        -0.000122      0.000036     -0.000052
      5.26854      4.81097      7.63758        -0.000237      0.000081     -0.000127
     -0.79668      2.90760      5.50280        -0.000098      0.000020     -0.000034
      4.82339      2.26309      0.78874        -0.000065      0.000000     -0.000059
      3.30123      2.41709      3.12693        -0.000055     -0.000087      0.000127
      4.62802      2.08525      7.63922        -0.000088      0.000094      0.000044
      0.65106      1.40947      2.78850        -0.000132     -0.000004      0.000129
      2.17884      1.27188      0.79641        -0.000011     -0.000081     -0.000055
      0.13561      2.95530      8.08253        -0.000106      0.000039      0.000041
      4.70357      0.26055      5.41679        -0.000171     -0.000037     -0.000049
      6.79799      0.12228      0.85565         0.000000     -0.000057     -0.000066
      5.39589      0.66321      3.01994        -0.000077      0.000028     -0.000006
     -0.51304      0.32252      7.49215        -0.000153     -0.000026     -0.000035
      3.92048      5.16974      2.96343        -0.000110      0.000016      0.000218
      2.73709     -0.38217      3.01376        -0.000061     -0.000022      0.000145
     -0.75360      6.06194      7.23271        -0.000085      0.000008      0.000166
      2.63263     -0.37206      9.17654        -0.000077      0.000001      0.000018
     -0.25206      4.52770      1.54377        -0.000055     -0.000020     -0.000018
      4.29188      3.55344      2.18686        -0.000026      0.000028      0.000080
      1.10307      4.22998      8.91352        -0.000039      0.000002      0.000000
      3.88299      5.08367      8.84334        -0.000121      0.000002     -0.000026
      1.80532      2.63089      2.10309        -0.000077      0.000002      0.000003
      6.31980      1.75914      1.74021        -0.000087      0.000030      0.000027
      3.29295      2.32038      8.86469        -0.000122     -0.000019      0.000008
     -1.32368      3.21218      7.15647        -0.000122     -0.000004      0.000071
      3.63606      0.84480      3.96506        -0.000035      0.000034      0.000018
      1.29741     -0.05533      1.81436        -0.000095     -0.000010      0.000012
      4.90608      0.44510      7.14713        -0.000065      0.000033      0.000100
      0.41884      1.29895      8.77725        -0.000032      0.000023     -0.000004
      4.81464      6.47948      2.11704        -0.000079     -0.000006      0.000062
      2.31777      5.47005      2.21750        -0.000037     -0.000008      0.000022
     -0.35817      4.47773      4.27911        -0.000499      0.000612     -0.000060
     -0.10588      0.73014      4.74903        -0.000140      0.000049      0.000068
      2.49504      5.61805      5.62939         0.003586     -0.000825     -0.000967
      2.21553      3.05885      5.72255         0.000558     -0.000140      0.000277
 -----------------------------------------------------------------------------------
    total drift:                                0.000388     -0.001555     -0.002067
```

Strain 4 is ε₄ = 1.5%.

```
point 1
DAV:  10    -0.550608662773E+03   -0.33036E-06   -0.31494E-06  2808   0.144E-02
   1 F= -.55060866E+03 E0= -.55060866E+03  d E =-.275773E-17
  in kB      -1.14935    -2.44040    -1.21274     0.99440   -17.42954    -0.20943
  largest force 283.5 meV/Å
point 2
DAV:  15    -0.550632085551E+03   -0.27053E-06   -0.44019E-06  2608   0.107E-02
   1 F= -.55063209E+03 E0= -.55063209E+03  d E =-.772005E-30
  in kB      -1.80182    -3.08620    -1.14245     0.40800    -6.73630    -0.09261
  largest force 60.9 meV/Å
point 3
DAV:  11    -0.550631109037E+03   -0.23727E-05   -0.22232E-05  4320   0.248E-02
   1 F= -.55063111E+03 E0= -.55063111E+03  d E =-.517990E-23
  in kB      -1.65947    -4.19037    -2.00423     0.23355    -6.66839    -0.89560
  largest force 57.5 meV/Å
point 4
DAV:  12    -0.550632857613E+03   -0.89206E-06   -0.78458E-06  3032   0.150E-02
   1 F= -.55063286E+03 E0= -.55063286E+03  d E =-.301101E-22
  in kB      -1.83490    -3.25876    -1.32046     0.33238    -7.19276    -0.34697
  largest force 12.2 meV/Å
point 5
DAV:  14    -0.550632912826E+03   -0.87450E-07   -0.15794E-07  2080   0.389E-03
   1 F= -.55063291E+03 E0= -.55063291E+03  d E =-.162644E-22
  in kB      -1.74468    -3.31145    -1.41341     0.29903    -7.13694    -0.35486
  largest force 11.2 meV/Å
point 6
DAV:  14    -0.550632908815E+03   -0.61998E-07   -0.45507E-07  2080   0.499E-03
   1 F= -.55063291E+03 E0= -.55063291E+03  d E =-.286587E-22
  in kB      -1.78804    -3.16968    -1.29213     0.29170    -7.13430    -0.30062
  largest force 1.6 meV/Å
point 7
DAV:  14    -0.550632908934E+03   -0.69485E-09   -0.28084E-09  2080   0.505E-04
   1 F= -.55063291E+03 E0= -.55063291E+03  d E =-.322278E-22
  in kB      -1.80277    -3.18619    -1.30885     0.29078    -7.13396    -0.30046
  largest force 3.7 meV/Å
```

The last point's cell, positions and forces are:

```
  volume of cell :      500.37
      direct lattice vectors                 reciprocal lattice vectors
     7.205162400  0.000063300 -0.002430100     0.138795597  0.017745051  0.018904350
    -0.947243600  7.349802000  0.055576100     0.000004786  0.135924626  0.017731485
    -1.128303200 -1.231400700  9.439879400     0.000035702 -0.000795671  0.105834031

 POSITION                                       TOTAL-FORCE (eV/Angst)
 -----------------------------------------------------------------------------------
      2.11075      1.20093      8.30655         0.000091     -0.000072      0.000182
     -0.63303      6.05323      5.60420         0.000045     -0.000269     -0.000108
      0.95650      5.77126      0.97970         0.000105     -0.000049     -0.000162
     -0.74907      6.00368      2.84007         0.000060      0.000127      0.000254
      0.69299      5.84389      8.23653         0.000012      0.000052      0.000049
      5.97467      3.38397      2.76922        -0.000030      0.000049     -0.000117
      5.41611      4.87102      0.67923        -0.000054      0.000065     -0.000116
      4.13024     -0.68729      8.17087         0.000162      0.000135      0.000182
      2.68483      3.93378      8.27377         0.000169      0.000044      0.000073
      2.82946      3.96580      1.07435         0.000042     -0.000034     -0.000106
      2.12516      1.10583      5.17931         0.000003      0.000177     -0.000403
      3.38241      6.65652      0.86380         0.000066     -0.000210      0.000092
      1.16834      4.19415      2.98588        -0.000085     -0.000114      0.000331
      0.33565      2.94944      0.83056         0.000014     -0.000018      0.000035
      5.27048      4.88514      7.75372        -0.000259      0.000183     -0.000470
     -0.79247      2.96779      5.59503         0.000069      0.000064     -0.000027
      4.82313      2.27082      0.81336         0.000144     -0.000018      0.000030
      3.29876      2.42108      3.15509        -0.000049     -0.000241      0.000014
      4.62738      2.15487      7.72467         0.000122      0.000190      0.000287
      0.64955      1.40958      2.81593         0.000024     -0.000110      0.000106
      2.17496      1.27796      0.81272         0.000044     -0.000003     -0.000075
      0.12849      3.03129      8.20210        -0.000138      0.000150      0.000094
      4.69827      0.31238      5.48323         0.000583      0.000028      0.000404
      6.79148      0.13174      0.87313         0.000176     -0.000100      0.000068
      5.39243      0.66608      3.05880        -0.000116     -0.000007      0.000064
     -0.50737      0.39025      7.56434         0.000313     -0.000008     -0.000034
      3.92074      5.17202      3.01728         0.000075      0.000007      0.000009
      2.73292     -0.37900      3.04235         0.000049     -0.000082     -0.000414
     -0.74150      6.12984      7.33785        -0.000548      0.000154      0.000286
      2.63122     -0.29887      9.27083         0.000427      0.000112      0.000040
     -0.25424      4.53125      1.59542         0.000112     -0.000178     -0.000183
      4.29164      3.56255      2.21774         0.000384     -0.000237     -0.000315
      1.10051      4.29887      9.05045        -0.000065     -0.000090      0.000457
      3.88855      5.15855      8.98121         0.000092      0.000288      0.000129
      1.80274      2.64076      2.13312         0.000104      0.000025     -0.000352
      6.31679      1.76784      1.76983         0.000124     -0.000147     -0.000190
      3.30392      2.39552      8.96815         0.000148     -0.000206     -0.000009
     -1.31828      3.28674      7.25407         0.000209     -0.000148     -0.000220
      3.62262      0.85542      4.00130         0.000281     -0.000721      0.000305
      1.29395     -0.04853      1.83062         0.000066     -0.000020     -0.000108
      4.90727      0.51518      7.21949        -0.000026     -0.000131     -0.000277
      0.40978      1.36425      8.87851         0.000124      0.000061     -0.000131
      4.80522      6.49662      2.18630         0.000155     -0.000069     -0.000075
      2.31271      5.47674      2.28228         0.000211      0.000154      0.000039
     -0.37341      4.52276      4.33978        -0.000968     -0.000402     -0.000393
     -0.11537      0.78429      4.79452         0.000016     -0.000151      0.000085
      2.57126      5.63412      5.75008        -0.002977      0.000597      0.002058
      2.23895      3.08412      5.78571         0.000499      0.001170     -0.001385
 -----------------------------------------------------------------------------------
    total drift:                                0.001391      0.000310     -0.001839
```

Strain 4 reversed is ε₄ = −1.5%.

```
point 1
DAV:  10    -0.550608665703E+03   -0.94318E-07   -0.34233E-06  2976   0.148E-02
   1 F= -.55060867E+03 E0= -.55060867E+03  d E =-.233404E-33
  in kB      -2.79139    -0.70996    -2.15587    -0.81761    17.43697     0.30946
  largest force 274.9 meV/Å
point 2
DAV:  15    -0.550631553138E+03   -0.90331E-06   -0.48201E-06  2544   0.926E-03
   1 F= -.55063155E+03 E0= -.55063155E+03  d E =-.198999E-18
  in kB      -2.67050    -1.21295    -2.76300    -0.27154     6.32293     0.44263
  largest force 57.5 meV/Å
point 3
DAV:  35    -0.550631477411E+03    0.10927E-04   -0.14769E-05  2296   0.361E-02
   1 F= -.55063148E+03 E0= -.55063148E+03  d E =-.391068E-21
  in kB      -1.67150     0.60802    -1.30178    -0.12948     6.77408     0.87922
  largest force 55.7 meV/Å
point 4
DAV:  13    -0.550632547730E+03   -0.14507E-05   -0.40631E-06  2960   0.116E-02
   1 F= -.55063255E+03 E0= -.55063255E+03  d E =-.212426E-19
  in kB      -2.37964    -1.08583    -2.75484    -0.26050     7.27709     0.47819
  largest force 21.4 meV/Å
point 5
DAV:  18    -0.550631388654E+03    0.25825E-06   -0.83470E-07  2128   0.994E-03
   1 F= -.55063139E+03 E0= -.55063139E+03  d E =-.817130E-17
  in kB      -2.19495    -1.84302    -3.12008    -0.17429     7.14925     0.12355
  largest force 38.2 meV/Å
point 6
DAV:  14    -0.550632463268E+03   -0.57153E-08   -0.16288E-07  2192   0.328E-03
   1 F= -.55063246E+03 E0= -.55063246E+03  d E =-.941047E-17
  in kB      -2.46410    -1.30798    -2.72076    -0.16041     7.04481     0.35799
  largest force 17.8 meV/Å
point 7
DAV:  14    -0.550632592000E+03    0.10186E-08   -0.85497E-08  2080   0.248E-03
   1 F= -.55063259E+03 E0= -.55063259E+03  d E =-.782736E-18
  in kB      -2.40019    -1.19733    -2.73481    -0.20380     7.10660     0.42711
  largest force 10.8 meV/Å
point 8
DAV:  14    -0.550632716787E+03   -0.88367E-08   -0.10669E-07  2080   0.288E-03
   1 F= -.55063272E+03 E0= -.55063272E+03  d E =-.276613E-18
  in kB      -2.46263    -0.93760    -2.55971    -0.23032     7.11473     0.54850
  largest force 2.4 meV/Å
point 9
DAV:  14    -0.550632716822E+03   -0.61846E-10   -0.23075E-09  2080   0.479E-04
   1 F= -.55063272E+03 E0= -.55063272E+03  d E =-.277261E-18
  in kB      -2.46224    -0.93665    -2.55891    -0.23033     7.11461     0.54826
  largest force 1.7 meV/Å
```

The last point's cell, positions and forces are:

```
  volume of cell :      500.37
      direct lattice vectors                 reciprocal lattice vectors
     7.205162400  0.000099700 -0.002431300     0.138795597  0.018030629  0.019172668
    -0.947243600  7.349795200 -0.054670900     0.000004787  0.136205906  0.019772463
    -1.128303200 -1.373145300  9.459413400     0.000035702  0.000791840  0.105834004

 POSITION                                       TOTAL-FORCE (eV/Angst)
 -----------------------------------------------------------------------------------
      2.11078      1.04044      8.29676         0.000060     -0.000140      0.000165
     -0.62961      5.96039      5.52326        -0.000361      0.000199      0.000115
      0.95449      5.75115      0.88974        -0.000220      0.000270     -0.000140
     -0.74714      6.00552      2.77162        -0.000088     -0.000478      0.000386
      0.68806      5.69080      8.14512         0.000074      0.000655     -0.000246
      5.96447      3.38034      2.71394         0.000120      0.000050      0.000048
      5.41382      4.87723      0.60926         0.000064      0.000185      0.000274
      4.13468     -0.83377      8.17363        -0.000248     -0.000062      0.000108
      2.68276      3.76998      8.20749        -0.000060      0.000811     -0.000310
      2.82989      3.93854      1.01886        -0.000147      0.000228      0.000248
      2.14115      1.04724      5.16569         0.000052      0.000521     -0.000831
      3.38362      6.64629      0.74421         0.000078     -0.000443      0.000283
      1.16671      4.18777      2.91774         0.000247     -0.000630      0.000605
      0.33132      2.93333      0.79350        -0.000105      0.000246      0.000469
      5.27257      4.74247      7.67438        -0.000502     -0.000001     -0.000891
     -0.77794      2.86796      5.54015        -0.000140      0.000306     -0.000226
      4.82370      2.25948      0.78348        -0.000061      0.000086      0.000319
      3.29488      2.40563      3.13701        -0.000304     -0.000098      0.000347
      4.63294      2.01464      7.70325        -0.000014     -0.000365     -0.000228
      0.64556      1.40600      2.80431        -0.000071     -0.000121      0.000033
      2.17646      1.26350      0.80063         0.000030      0.000161      0.000149
      0.12922      2.87667      8.15809        -0.000068      0.000764      0.000333
      4.70904      0.21909      5.46717         0.000604      0.000181      0.000661
      6.79497      0.11448      0.87246         0.000000     -0.000030      0.000286
      5.39027      0.65408      3.04379         0.000151     -0.000395      0.000039
     -0.51432      0.24919      7.58222         0.000599     -0.000017     -0.000204
      3.91406      5.16821      2.93294         0.000123     -0.000799     -0.000166
      2.73625     -0.38769      3.03260         0.000226      0.000185     -0.000293
     -0.74817      5.99531      7.25432        -0.001184      0.000517      0.000972
      2.63162     -0.44646      9.27412         0.000697     -0.000075      0.000020
     -0.25970      4.52464      1.53216         0.000078     -0.000270     -0.000062
      4.27708      3.53632      2.17905         0.000155      0.000005     -0.000398
      1.09704      4.16309      8.97530         0.000516     -0.001020     -0.000023
      3.88613      5.01534      8.89180        -0.000493      0.000237     -0.000265
      1.79957      2.62115      2.10443         0.000046      0.000138     -0.000635
      6.31518      1.75094      1.74858        -0.000078     -0.000051     -0.000446
      3.30276      2.24515      8.94291         0.000050     -0.000552      0.000017
     -1.31478      3.13910      7.20462         0.000089     -0.000010      0.000042
      3.63927      0.83202      3.98859         0.000111     -0.001484     -0.000267
      1.29802     -0.05926      1.82996         0.000074     -0.000044     -0.000071
      4.90967      0.37056      7.21380        -0.000122     -0.000161     -0.000118
      0.41313      1.22630      8.87303        -0.000099     -0.000465     -0.000243
      4.81072      6.46902      2.07259         0.000107      0.000669      0.000019
      2.30789      5.45640      2.19076        -0.000158      0.000796      0.000697
     -0.36452      4.43599      4.28420        -0.000710     -0.000411     -0.000921
     -0.09053      0.67272      4.76600        -0.000448      0.000055      0.000340
      2.54542      5.57376      5.60793         0.000787      0.000369     -0.001431
      2.21966      3.02591      5.77874         0.000543      0.000488      0.001439
 -----------------------------------------------------------------------------------
    total drift:                               -0.002003     -0.000653     -0.000513
```

Strain 5 is ε₅ = 1.5%.

```
point 1
DAV:  10    -0.550607981686E+03   -0.43272E-06   -0.33316E-06  2904   0.150E-02
   1 F= -.55060798E+03 E0= -.55060798E+03  d E =-.380771E-29
  in kB      -3.49596    -0.73314    -0.98827     0.88176    -0.29540   -17.72790
  largest force 297.4 meV/Å
point 2
DAV:  15    -0.550632886718E+03   -0.17993E-06   -0.35796E-06  2720   0.159E-02
   1 F= -.55063289E+03 E0= -.55063289E+03  d E =-.159881E-15
  in kB      -2.60560    -0.18802     0.48282     0.28457    -0.24527    -5.89436
  largest force 56.0 meV/Å
point 3
DAV:  11    -0.550632643334E+03    0.10571E-05   -0.12028E-05  3976   0.302E-02
   1 F= -.55063264E+03 E0= -.55063264E+03  d E =-.819834E-23
  in kB      -2.85141    -0.38411    -0.00027     0.16165    -0.93987    -6.25895
  largest force 44.3 meV/Å
point 4
DAV:  11    -0.550633825738E+03    0.13298E-05   -0.66524E-06  3512   0.192E-02
   1 F= -.55063383E+03 E0= -.55063383E+03  d E =-.105904E-23
  in kB      -2.85306    -0.14563     0.25625     0.30523    -0.35774    -6.38197
  largest force 9.3 meV/Å
point 5
DAV:  14    -0.550633901496E+03   -0.37209E-07   -0.19578E-07  2080   0.439E-03
   1 F= -.55063390E+03 E0= -.55063390E+03  d E =-.930363E-23
  in kB      -2.94784    -0.01694     0.22495     0.27752    -0.36985    -6.61497
  largest force 9.1 meV/Å
point 6
DAV:  14    -0.550633943708E+03   -0.11860E-07   -0.62594E-08  2080   0.248E-03
   1 F= -.55063394E+03 E0= -.55063394E+03  d E =-.344251E-22
  in kB      -2.96783    -0.09495     0.16218     0.27661    -0.45421    -6.62799
  largest force 3.0 meV/Å
point 7
DAV:  14    -0.550633943725E+03   -0.14988E-08   -0.23793E-09  2072   0.524E-04
   1 F= -.55063394E+03 E0= -.55063394E+03  d E =-.365738E-22
  in kB      -2.96711    -0.09472     0.16312     0.27646    -0.45426    -6.62805
  largest force 3.4 meV/Å
```

The last point's cell, positions and forces are:

```
  volume of cell :      500.37
      direct lattice vectors                 reciprocal lattice vectors
     7.205144200  0.000081500  0.051608000     0.138660615  0.017886833  0.017997484
    -0.947240200  7.349798600 -0.006651700    -0.000135853  0.136057612  0.018751938
    -1.057430900 -1.302273000  9.441184100    -0.000758051 -0.000001916  0.105833750

 POSITION                                       TOTAL-FORCE (eV/Angst)
 -----------------------------------------------------------------------------------
      2.19101      1.11979      8.31783         0.000068     -0.000174     -0.000387
     -0.57834      5.99988      5.55773        -0.000534     -0.001188      0.000326
      0.96190      5.76091      0.93725        -0.000049      0.000042     -0.000342
     -0.74542      6.00701      2.80481         0.000073      0.000131      0.000416
      0.76730      5.77284      8.18902         0.001337     -0.000123     -0.000029
      5.97206      3.38381      2.78847        -0.000209     -0.000138     -0.000168
      5.41744      4.87793      0.69603         0.000240      0.000150      0.000166
      4.21059     -0.76421      8.21314         0.000456      0.001051      0.000486
      2.76535      3.85461      8.26431         0.000081      0.000468      0.000274
      2.84502      3.95184      1.06415        -0.000113      0.000075      0.000357
      2.15379      1.07613      5.19136        -0.000718     -0.001034     -0.000042
      3.38509      6.65124      0.83317        -0.000007      0.000843      0.000336
      1.17533      4.19266      2.95347        -0.000536     -0.000131      0.000098
      0.34260      2.94336      0.81135        -0.000184      0.000124     -0.000631
      5.35317      4.81300      7.76629        -0.000551      0.000558     -0.001549
     -0.73384      2.90900      5.56220        -0.000007     -0.000680     -0.000233
      4.83000      2.26568      0.83757        -0.000144     -0.000155     -0.000328
      3.29869      2.41129      3.16552         0.000718     -0.000597     -0.000144
      4.70696      2.08425      7.76631         0.000925      0.000709      0.000207
      0.65059      1.41197      2.81193         0.000251     -0.000484      0.000416
      2.18014      1.26902      0.81988        -0.000016     -0.000329     -0.000059
      0.21006      2.95453      8.17052        -0.000199      0.000288     -0.000430
      4.73441      0.26648      5.51927        -0.000867      0.000771      0.000451
      6.80073      0.12383      0.92615        -0.000291      0.000065      0.000208
      5.39203      0.65945      3.09323        -0.000014     -0.000359      0.000426
     -0.44103      0.32226      7.56068         0.000910     -0.000283     -0.000034
      3.91452      5.17271      3.00559         0.000505     -0.000218      0.000380
      2.73480     -0.38110      3.05538         0.000134     -0.000083     -0.000143
     -0.66843      6.06425      7.29038        -0.000847     -0.000189     -0.000234
      2.70855     -0.37140      9.29460         0.000305      0.000204      0.000405
     -0.25237      4.52847      1.55937         0.000478     -0.000048      0.000096
      4.29098      3.55347      2.23233        -0.000634      0.000374     -0.000317
      1.17221      4.23560      9.00798         0.000782     -0.000052      0.000069
      3.96143      5.08664      8.97322         0.000528      0.000089      0.000818
      1.81142      2.63159      2.12513        -0.000458      0.000283     -0.000272
      6.31906      1.75991      1.80764         0.000158     -0.000038      0.000283
      3.36806      2.32380      8.99247         0.000239     -0.000136      0.000104
     -1.24368      3.21126      7.22797         0.000347      0.000200     -0.000103
      3.64228      0.84076      4.01724         0.000324     -0.000350      0.000602
      1.30147     -0.05341      1.83963        -0.000179      0.000400     -0.000233
      4.97164      0.44549      7.25874         0.000493      0.000621      0.000211
      0.48434      1.29274      8.86618         0.000264      0.000128      0.000380
      4.81558      6.48202      2.16840        -0.000359      0.000269      0.000173
      2.31886      5.47385      2.24166         0.000166     -0.000283      0.000322
     -0.35359      4.47326      4.30404        -0.001956     -0.001170     -0.001110
     -0.07020      0.71701      4.77791         0.000138     -0.000522     -0.000943
      2.64609      5.59443      5.69863        -0.002585     -0.000639     -0.002061
      2.26904      3.05671      5.79092         0.001538      0.001559      0.001780
 -----------------------------------------------------------------------------------
    total drift:                                0.001077     -0.001395     -0.004382
```

Strain 5 reversed is ε₅ = −1.5%.

```
point 1
DAV:  10    -0.550607033800E+03   -0.12700E-06   -0.29971E-06  2880   0.139E-02
   1 F= -.55060703E+03 E0= -.55060703E+03  d E =-.569617E-22
  in kB       0.20860    -3.07646    -2.29061    -0.68923     0.22319    17.94464
  largest force 314.5 meV/Å
point 2
DAV:  12    -0.550632020611E+03    0.93778E-06   -0.42713E-06  3104   0.187E-02
   1 F= -.55063202E+03 E0= -.55063202E+03  d E =-.324557E-37
  in kB      -0.91822    -4.53144    -4.16747     0.02318     0.18128     6.25258
  largest force 24.1 meV/Å
point 3
DAV:  11    -0.550632741596E+03   -0.51768E-08   -0.34297E-06  2832   0.142E-02
   1 F= -.55063274E+03 E0= -.55063274E+03  d E =-.205318E-29
  in kB      -1.16906    -3.95682    -3.93803     0.06340     0.47375     6.79878
  largest force 10.7 meV/Å
point 4
DAV:   8    -0.550632774052E+03   -0.19561E-05   -0.10006E-05  3256   0.142E-02
   1 F= -.55063277E+03 E0= -.55063277E+03  d E =-.573934E-25
  in kB      -1.17622    -4.14164    -4.14171     0.00385     0.41464     6.92093
  largest force 8.5 meV/Å
point 5
DAV:  14    -0.550622358983E+03    0.14996E-07   -0.71773E-07  2328   0.776E-03
   1 F= -.55062236E+03 E0= -.55062236E+03  d E =-.154926E-21
  in kB       0.14597    -5.97992    -5.60369    -0.42105     0.00516     7.69020
  largest force 137.1 meV/Å
point 6
DAV:  14    -0.550632706811E+03   -0.21204E-06   -0.24673E-06  2528   0.994E-03
   1 F= -.55063271E+03 E0= -.55063271E+03  d E =-.533010E-19
  in kB      -1.05288    -4.20537    -4.16791    -0.00197     0.38312     6.91822
  largest force 7.9 meV/Å
point 7
DAV:  14    -0.550631745748E+03    0.46814E-07   -0.17126E-07  2112   0.386E-03
   1 F= -.55063175E+03 E0= -.55063175E+03  d E =-.686038E-18
  in kB      -0.73880    -4.83136    -4.52420    -0.00616     0.35493     6.75229
  largest force 40.6 meV/Å
point 8
DAV:  14    -0.550632634946E+03   -0.12780E-07   -0.15166E-07  2128   0.379E-03
   1 F= -.55063263E+03 E0= -.55063263E+03  d E =-.514022E-18
  in kB      -0.99076    -4.30777    -4.21272     0.00831     0.39424     6.86418
  largest force 9.5 meV/Å
point 9
DAV:  14    -0.550632677161E+03   -0.47439E-08   -0.33948E-08  2080   0.159E-03
   1 F= -.55063268E+03 E0= -.55063268E+03  d E =-.649767E-18
  in kB      -1.01540    -4.25964    -4.17711     0.01454     0.40390     6.85699
  largest force 10.1 meV/Å
point 10
DAV:  14    -0.550632750362E+03   -0.22919E-08   -0.14128E-07  2088   0.314E-03
   1 F= -.55063275E+03 E0= -.55063275E+03  d E =-.407345E-18
  in kB      -1.18560    -3.86797    -3.88007     0.02881     0.47124     6.91946
  largest force 11.5 meV/Å
point 11
DAV:  14    -0.550632778549E+03    0.49731E-08   -0.99165E-08  2072   0.251E-03
   1 F= -.55063278E+03 E0= -.55063278E+03  d E =-.575668E-18
  in kB      -1.11055    -4.05874    -4.03766     0.01959     0.43029     6.88573
  largest force 4.1 meV/Å
point 12
DAV:  14    -0.550632778549E+03   -0.46202E-09   -0.15985E-09  2008   0.401E-04
   1 F= -.55063278E+03 E0= -.55063278E+03  d E =-.583752E-18
  in kB      -1.10896    -4.05800    -4.03672     0.01944     0.43050     6.88586
  largest force 2.2 meV/Å
```

The last point's cell, positions and forces are:

```
  volume of cell :      500.37
      direct lattice vectors                 reciprocal lattice vectors
     7.205180600  0.000081500 -0.056469400     0.138946194  0.017886834  0.020079534
    -0.947247000  7.349798600  0.007556900     0.000145427  0.136057612  0.018752010
    -1.199175500 -1.302273000  9.458108700     0.000829459 -0.000001915  0.105834285

 POSITION                                       TOTAL-FORCE (eV/Angst)
 -----------------------------------------------------------------------------------
      2.03093      1.12096      8.28563         0.000373      0.000105      0.000187
     -0.68238      6.01627      5.56979        -0.000513     -0.000060     -0.000212
      0.95027      5.76107      0.93281         0.000167     -0.000076      0.000138
     -0.75052      6.00062      2.80698        -0.000303     -0.000060     -0.000102
      0.61353      5.76171      8.19231        -0.000206      0.000026      0.000233
      5.96682      3.37991      2.69323        -0.000478      0.000091     -0.000013
      5.41362      4.87019      0.59046         0.000147     -0.000049     -0.000056
      4.05440     -0.75746      8.12938         0.000239     -0.000050      0.000082
      2.60201      3.84781      8.21563         0.000389     -0.000076      0.000377
      2.81433      3.95159      1.02975         0.000060     -0.000064      0.000092
      2.11601      1.07745      5.15584         0.000102      0.000667      0.000057
      3.38235      6.65116      0.77281         0.000003      0.000172      0.000032
      1.15892      4.18800      2.95070        -0.000144     -0.000090      0.000053
      0.32482      2.93828      0.81256         0.000016     -0.000025      0.000113
      5.19019      4.81438      7.66072         0.000250     -0.000291      0.000535
     -0.83514      2.92901      5.57223        -0.000195     -0.000183     -0.000069
      4.81746      2.26401      0.75848         0.000020      0.000075     -0.000011
      3.29491      2.41513      3.12692        -0.000321      0.000042     -0.000031
      4.55417      2.08506      7.66123        -0.000057     -0.000142     -0.000133
      0.64463      1.40275      2.80867        -0.000346     -0.000024     -0.000025
      2.17206      1.27190      0.79434        -0.000136      0.000046      0.000150
      0.04751      2.95316      8.19057        -0.000236      0.000057     -0.000039
      4.67847      0.26708      5.43126        -0.000596     -0.000571      0.000337
      6.78664      0.12154      0.81883         0.000011      0.000244     -0.000250
      5.39073      0.66039      3.00725        -0.000170     -0.000012      0.000092
     -0.57987      0.31744      7.58708        -0.000279      0.000078      0.000264
      3.92096      5.16684      2.94371        -0.000507      0.000001     -0.000008
      2.73455     -0.38581      3.02016         0.000160      0.000405     -0.000266
     -0.82192      6.06138      7.30156         0.000800     -0.000239     -0.000063
      2.55472     -0.37435      9.25094        -0.000350     -0.000102     -0.000148
     -0.26115      4.52650      1.56645        -0.000321      0.000191     -0.000103
      4.27745      3.54408      2.16373         0.000202      0.000329     -0.000007
      1.02595      4.22606      9.01789        -0.000486      0.000258     -0.000309
      3.81333      5.08630      8.89868         0.000104     -0.000234      0.000297
      1.79080      2.62964      2.11318         0.000285      0.000015      0.000127
      6.31349      1.75802      1.71008        -0.000094      0.000021      0.000021
      3.23948      2.31601      8.91760        -0.000360      0.000322      0.000026
     -1.38841      3.21450      7.23015         0.000258      0.000332      0.000458
      3.62093      0.84675      3.97215        -0.000371      0.000334     -0.000333
      1.29091     -0.05521      1.82145        -0.000046     -0.000142      0.000072
      4.84624      0.44028      7.17389         0.000393      0.000458      0.000089
      0.33943      1.29741      8.88589        -0.000195     -0.000038     -0.000346
      4.80105      6.48283      2.08976         0.000030     -0.000182     -0.000038
      2.30140      5.45775      2.23394         0.000153     -0.000054     -0.000039
     -0.39030      4.48884      4.31691         0.000501      0.000336      0.000322
     -0.13571      0.74198      4.78500         0.000254     -0.000167      0.000197
      2.44816      5.62175      5.66844         0.001904     -0.000596     -0.000931
      2.19027      3.05560      5.77514        -0.000108     -0.001081     -0.000815
 -----------------------------------------------------------------------------------
    total drift:                               -0.001585     -0.001814     -0.002175
```

Strain 6 is ε₆ = 1.5%.

```
point 1
DAV:  10    -0.550597909290E+03   -0.20078E-06   -0.33044E-06  2976   0.147E-02
   1 F= -.55059791E+03 E0= -.55059791E+03  d E =-.314850E-25
  in kB      -1.69062    -1.68511    -2.30827   -22.08020     0.86194     0.82781
  largest force 253.4 meV/Å
point 2
DAV:  10    -0.550610778674E+03    0.13589E-05   -0.22791E-05  5568   0.286E-02
   1 F= -.55061078E+03 E0= -.55061078E+03  d E =-.966825E-36
  in kB      -1.61275    -1.32594    -1.38180   -16.38995     0.23500     0.24611
  largest force 15.4 meV/Å
point 3
DAV:   8    -0.550610881080E+03   -0.14647E-05   -0.10425E-05  3328   0.169E-02
   1 F= -.55061088E+03 E0= -.55061088E+03  d E =-.158119E-26
  in kB      -1.70645    -1.69077    -1.73181   -16.53762     0.22931     0.20490
  largest force 9.1 meV/Å
point 4
DAV:   8    -0.550610854082E+03   -0.12277E-05   -0.94460E-06  3040   0.154E-02
   1 F= -.55061085E+03 E0= -.55061085E+03  d E =-.108053E-21
  in kB      -1.68969    -1.51329    -1.62037   -16.61698     0.28470     0.32490
  largest force 23.0 meV/Å
point 5
DAV:  14    -0.550610890937E+03    0.35070E-08   -0.52116E-08  2080   0.220E-03
   1 F= -.55061089E+03 E0= -.55061089E+03  d E =-.576922E-16
  in kB      -1.61126    -1.55506    -1.64594   -16.55414     0.24170     0.23192
  largest force 3.2 meV/Å
point 6
DAV:  14    -0.550610891877E+03   -0.11034E-07   -0.92622E-08  2080   0.265E-03
   1 F= -.55061089E+03 E0= -.55061089E+03  d E =-.210545E-14
  in kB      -1.63146    -1.54972    -1.59834   -16.52377     0.20862     0.20628
  largest force 2.0 meV/Å
point 7
DAV:  14    -0.550610891903E+03    0.10041E-08   -0.21149E-09  2080   0.452E-04
   1 F= -.55061089E+03 E0= -.55061089E+03  d E =-.456016E-14
  in kB      -1.63146    -1.54953    -1.59799   -16.52383     0.20887     0.20651
  largest force 3.1 meV/Å
```

The last point's cell, positions and forces are:

```
  volume of cell :      500.37
      direct lattice vectors                 reciprocal lattice vectors
     7.205163000  0.054120200 -0.002430700     0.138669246  0.016846814  0.019037437
    -0.892120100  7.342694300  0.000452600    -0.001015702  0.136065229  0.018750920
    -1.138070200 -1.310735300  9.449646400     0.000035718 -0.000002184  0.105828064

 POSITION                                       TOTAL-FORCE (eV/Angst)
 -----------------------------------------------------------------------------------
      2.12219      1.14244      8.30798        -0.000383     -0.000195     -0.001082
     -0.57985      5.99657      5.56464        -0.000473     -0.000047      0.000010
      1.00308      5.77025      0.93972         0.000156     -0.000295      0.000039
     -0.70349      5.99841      2.80678         0.000322     -0.000211     -0.000393
      0.73000      5.77566      8.19520        -0.000067     -0.000475     -0.000501
      5.99857      3.42776      2.73891        -0.000403     -0.000199      0.000652
      5.46035      4.92651      0.63583        -0.000928     -0.000084      0.000601
      4.12447     -0.72682      8.16238        -0.000221     -0.000176     -0.000223
      2.70881      3.87251      8.23960         0.000414      0.000085      0.000236
      2.86794      3.98390      1.05314         0.000436     -0.000061      0.000020
      2.13846      1.09308      5.17200        -0.000386     -0.000568      0.001335
      3.44432      6.68940      0.79652         0.001058      0.000323     -0.000484
      1.19792      4.19579      2.95412        -0.000132      0.000370      0.000062
      0.36176      2.95071      0.81035         0.000106     -0.000614     -0.000106
      5.30202      4.85698      7.70490        -0.000114     -0.000547      0.000646
     -0.77016      2.90580      5.56467        -0.000263     -0.000298      0.000009
      4.84633      2.30659      0.80074         0.000064      0.000080      0.000034
      3.31385      2.43587      3.14996         0.000260     -0.000226     -0.000164
      4.64409      2.12170      7.71261         0.000180     -0.000141      0.000051
      0.66071      1.41414      2.80773        -0.000099     -0.000164     -0.000051
      2.19269      1.28833      0.80809        -0.000171     -0.000234      0.000363
      0.14756      2.95977      8.18088         0.000101     -0.000604     -0.000793
      4.70923      0.29490      5.47251        -0.000113      0.000062     -0.000117
      6.79943      0.17839      0.86979         0.000458      0.000595     -0.000158
      5.39909      0.70388      3.05059         0.000051      0.000145      0.000004
     -0.51006      0.31727      7.57313        -0.000540      0.000118      0.000454
      3.96253      5.20134      2.97655        -0.000746     -0.000314      0.000614
      2.73360     -0.36217      3.03769        -0.000333     -0.000596      0.000699
     -0.70548      6.04709      7.29618         0.001432      0.000741     -0.000264
      2.63222     -0.35479      9.27164        -0.000505     -0.000176      0.000186
     -0.22164      4.53328      1.56456        -0.000238      0.000156     -0.000551
      4.30882      3.57211      2.21133         0.000716      0.001175     -0.000598
      1.12604      4.23654      9.01620        -0.000048      0.000158     -0.000138
      3.92019      5.11274      8.93468         0.000004     -0.000124      0.000155
      1.82219      2.63834      2.11692        -0.000220      0.000037      0.000642
      6.33616      1.80760      1.75640        -0.000333      0.000178      0.000101
      3.32050      2.34480      8.96316        -0.000230      0.000200     -0.000027
     -1.30029      3.19671      7.22699         0.000427      0.001010     -0.000338
      3.63927      0.86340      3.99572        -0.000254      0.000536     -0.000066
      1.29570     -0.04217      1.82599         0.000130      0.000017      0.000085
      4.90788      0.47828      7.21199        -0.000083     -0.000051      0.000128
      0.41751      1.29566      8.86786         0.000033      0.000182      0.000827
      4.85200      6.52016      2.12316         0.000175      0.000137      0.000167
      2.34805      5.47196      2.24913         0.000116     -0.000026     -0.000076
     -0.34574      4.46963      4.31007        -0.001032     -0.000326     -0.000230
     -0.09691      0.72429      4.77601        -0.000104     -0.000649     -0.000642
      2.58829      5.62375      5.68829        -0.000120      0.000763      0.001320
      2.24634      3.07066      5.79133         0.001899      0.000332     -0.002439
 -----------------------------------------------------------------------------------
    total drift:                               -0.000503     -0.002169     -0.001813
```

Strain 6 reversed is ε₆ = −1.5%.

```
point 1
DAV:  10    -0.550597445585E+03   -0.42433E-06   -0.31107E-06  2824   0.142E-02
   1 F= -.55059745E+03 E0= -.55059745E+03  d E =-.126108E-33
  in kB      -1.69759    -1.72790    -1.70947    22.04995    -0.95013    -0.74314
  largest force 261.0 meV/Å
point 2
DAV:  10    -0.550610446413E+03    0.29115E-07   -0.12533E-05  3808   0.183E-02
   1 F= -.55061045E+03 E0= -.55061045E+03  d E =-.246130E-25
  in kB      -1.85020    -2.07304    -2.67975    16.38159    -0.41298    -0.06729
  largest force 13.4 meV/Å
point 3
DAV:  11    -0.550610308557E+03    0.13564E-05   -0.36343E-06  2872   0.193E-02
   1 F= -.55061031E+03 E0= -.55061031E+03  d E =-.364103E-37
  in kB      -1.99207    -1.42010    -2.08044    16.34903    -0.22048     0.07468
  largest force 25.9 meV/Å
point 4
DAV:  10    -0.550610574935E+03    0.32786E-06   -0.24860E-06  2880   0.178E-02
   1 F= -.55061057E+03 E0= -.55061057E+03  d E =-.497575E-28
  in kB      -1.90420    -1.85438    -2.42186    16.42866    -0.30545    -0.11543
  largest force 10.4 meV/Å
point 5
DAV:  14    -0.550610522730E+03   -0.11001E-06   -0.13791E-06  2120   0.752E-03
   1 F= -.55061052E+03 E0= -.55061052E+03  d E =-.954657E-25
  in kB      -1.84754    -2.08429    -2.55677    16.48791    -0.30369    -0.16163
  largest force 12.1 meV/Å
point 6
DAV:  14    -0.550610586074E+03   -0.30406E-07   -0.56914E-08  2080   0.228E-03
   1 F= -.55061059E+03 E0= -.55061059E+03  d E =-.550769E-24
  in kB      -1.90678    -1.94518    -2.47058    16.46104    -0.29742    -0.12390
  largest force 3.7 meV/Å
point 7
DAV:  14    -0.550610591909E+03   -0.57153E-08   -0.44910E-08  2080   0.198E-03
   1 F= -.55061059E+03 E0= -.55061059E+03  d E =-.768656E-24
  in kB      -1.90900    -1.87223    -2.42517    16.44912    -0.29081    -0.08781
  largest force 1.3 meV/Å
point 8
DAV:  14    -0.550610591926E+03    0.15643E-09   -0.20920E-09  2080   0.447E-04
   1 F= -.55061059E+03 E0= -.55061059E+03  d E =-.980124E-24
  in kB      -1.90946    -1.87238    -2.42520    16.44910    -0.29091    -0.08799
  largest force 1.4 meV/Å
```

The last point's cell, positions and forces are:

```
  volume of cell :      500.37
      direct lattice vectors                 reciprocal lattice vectors
     7.205161800 -0.053957200 -0.002430700     0.138937563  0.018928866  0.019037439
    -1.002367100  7.356902900  0.000452600     0.001025276  0.136065302  0.018750919
    -1.118536200 -1.293810700  9.449646400     0.000035689 -0.000001648  0.105828064

 POSITION                                       TOTAL-FORCE (eV/Angst)
 -----------------------------------------------------------------------------------
      2.09941      1.09889      8.29544         0.000026     -0.000052      0.000148
     -0.68224      6.01804      5.56294        -0.000269     -0.000092     -0.000051
      0.90883      5.75198      0.93068        -0.000102      0.000009      0.000087
     -0.79302      6.00900      2.80574        -0.000152     -0.000068     -0.000016
      0.65078      5.75870      8.18673        -0.000025     -0.000005      0.000281
      5.94024      3.33595      2.74313        -0.000097      0.000002      0.000137
      5.37073      4.82149      0.65158         0.000010     -0.000064      0.000019
      4.14072     -0.79380      8.18112         0.000150      0.000036      0.000162
      2.65857      3.83044      8.24095         0.000156      0.000080      0.000144
      2.79175      3.92007      1.03934         0.000058     -0.000008      0.000082
      2.12850      1.06035      5.17360         0.000069      0.000155     -0.000268
      3.32418      6.61420      0.80995         0.000083     -0.000063      0.000110
      1.13640      4.18471      2.95017         0.000093      0.000016      0.000258
      0.30570      2.93138      0.81365        -0.000120      0.000042      0.000039
      5.24100      4.77125      7.72215        -0.000232      0.000022     -0.000280
     -0.79983      2.93157      5.56958        -0.000122      0.000030     -0.000242
      4.80124      2.22352      0.79579        -0.000028      0.000025      0.000026
      3.27961      2.39049      3.14229        -0.000035      0.000119      0.000176
      4.61649      2.04813      7.71457        -0.000112      0.000104     -0.000310
      0.63445      1.40055      2.81318        -0.000062      0.000032      0.000012
      2.15929      1.25275      0.80544        -0.000162      0.000040      0.000186
      0.10945      2.94836      8.18000        -0.000162      0.000060      0.000159
      4.69893      0.23837      5.47762        -0.000135     -0.000350      0.000070
      6.78862      0.06745      0.87587         0.000052     -0.000046      0.000085
      5.38380      0.61579      3.05178        -0.000028     -0.000035      0.000072
     -0.51080      0.32319      7.57239        -0.000043      0.000020     -0.000089
      3.87217      5.13801      2.97317        -0.000129      0.000008      0.000272
      2.73607     -0.40461      3.03804        -0.000025     -0.000075     -0.000007
     -0.78414      6.07869      7.29603        -0.000192      0.000021     -0.000006
      2.63072     -0.39051      9.27283         0.000013     -0.000064      0.000054
     -0.29194      4.52167      1.56140        -0.000017     -0.000039     -0.000010
      4.25974      3.52548      2.18457         0.000061      0.000057      0.000029
      1.07203      4.22502      9.01029        -0.000022     -0.000061      0.000040
      3.85454      5.06149      8.93716         0.000005      0.000017      0.000037
      1.77981      2.62259      2.12160        -0.000045     -0.000012     -0.000038
      6.29592      1.71047      1.76196        -0.000031     -0.000013     -0.000018
      3.28706      2.29573      8.94753         0.000017     -0.000048     -0.000023
     -1.33238      3.22978      7.23111        -0.000058     -0.000063     -0.000049
      3.62339      0.82451      3.99467        -0.000008     -0.000043     -0.000106
      1.29694     -0.06601      1.83508         0.000016     -0.000014     -0.000022
      4.90966      0.40793      7.22092         0.000025     -0.000045     -0.000019
      0.40602      1.29502      8.88447         0.000020     -0.000030     -0.000012
      4.76436      6.44501      2.13550        -0.000002     -0.000050     -0.000006
      2.27126      5.45967      2.22696        -0.000001      0.000027      0.000020
     -0.39671      4.49195      4.31075         0.000235      0.000339      0.000322
     -0.10962      0.73350      4.78645        -0.000047     -0.000050     -0.000040
      2.52054      5.58679      5.67124         0.000146      0.000041     -0.000836
      2.21147      3.03914      5.77715         0.001229      0.000090     -0.000579
 -----------------------------------------------------------------------------------
    total drift:                                0.001153      0.001470     -0.004450
```

### From the stresses to their changes

With a finite basis, VASP's normal stresses carry an offset, which its energies don't, and which falls as one over the volume. It can be read from any strain that changes the volume, provided that both its cells settled and stayed in the same state. Between the two signs, Simpson's rule gives the work per volume as (σ₊ + 4σ₀ + σ₋)·ε/3, and the excess of that over the rise in energy per volume, divided by the change in relative volume, is the offset.

| strain | work (MPa) | rise in energy (MPa) | change in relative volume | offset (GPa) |
| --- | --- | --- | --- | --- |
| 1 | 3.72 | -0.98 | 0.020 | 0.235 |
| 2 | 3.72 | -1.24 | 0.020 | 0.248 |
| 3 | 3.82 | -1.18 | 0.020 | 0.250 |

Their median, 0.248 GPa, times the unstrained volume over the cell's own, is taken off every normal stress from here on. The values span 0.015 GPa. That leaves the unstrained cell with a stress of -0.033 -0.039 -0.032 0.001 -0.008 -0.010 GPa.

Strain 1. Less the offset, the relaxed stress is 3.177 1.148 0.727 -0.024 0.051 -0.023 GPa, and the opposite strain's -3.418 -1.321 -0.867 0.024 -0.066 -0.008. Half their difference is 3.298 1.234 0.797 -0.024 0.059 -0.008 GPa. From the first points, with the atoms clamped, it is 3.950 1.162 0.928 -0.055 0.124 0.000 GPa. The atoms relaxed away from where the strain put them. Taking half the difference between the two signs, the root mean square and the largest shift of each element are, in mÅ: O 7.2 and 12.8; Al 8.6 and 15.5; Sc 4.6 and 4.6; Y 3.2 and 3.2; Hg 16.9 and 20.7.

Strain 2. Less the offset, the relaxed stress is 1.172 3.352 0.702 0.076 -0.125 -0.024 GPa, and the opposite strain's -1.321 -3.566 -0.810 -0.075 0.144 -0.010. Half their difference is 1.247 3.459 0.756 0.076 -0.135 -0.007 GPa. From the first points, with the atoms clamped, it is 1.162 4.559 0.906 0.058 -0.078 -0.001 GPa. The atoms relaxed away from where the strain put them. Taking half the difference between the two signs, the root mean square and the largest shift of each element are, in mÅ: O 10.2 and 29.0; Al 9.0 and 15.3; Sc 16.8 and 16.8; Y 18.0 and 18.0; Hg 67.4 and 90.3.

Strain 3. Less the offset, the relaxed stress is 0.733 0.684 2.505 -0.039 -0.146 -0.036 GPa, and the opposite strain's -0.869 -0.838 -2.718 0.042 0.132 0.017. Half their difference is 0.801 0.761 2.612 -0.041 -0.139 -0.027 GPa. From the first points, with the atoms clamped, it is 0.928 0.906 3.967 -0.031 -0.043 0.020 GPa. The atoms relaxed away from where the strain put them. Taking half the difference between the two signs, the root mean square and the largest shift of each element are, in mÅ: O 11.1 and 19.9; Al 9.1 and 13.9; Sc 17.5 and 17.5; Y 16.2 and 16.2; Hg 45.5 and 62.6.

Strain 4. Less the offset, the relaxed stress is -0.068 0.071 -0.117 0.713 0.030 -0.029 GPa, and the opposite strain's -0.002 -0.154 0.008 -0.711 -0.055 0.023. Half their difference is -0.033 0.112 -0.063 0.712 0.042 -0.026 GPa. From the first points, with the atoms clamped, it is -0.082 0.087 -0.047 1.743 0.026 -0.091 GPa. The atoms relaxed away from where the strain put them. Taking half the difference between the two signs, the root mean square and the largest shift of each element are, in mÅ: O 14.7 and 24.5; Al 11.5 and 20.1; Sc 13.3 and 13.3; Y 25.1 and 25.1; Hg 30.3 and 34.1.

Strain 5. Less the offset, the relaxed stress is 0.049 -0.239 -0.264 0.045 0.663 -0.028 GPa, and the opposite strain's -0.137 0.158 0.156 -0.043 -0.689 -0.002. Half their difference is 0.093 -0.198 -0.210 0.044 0.676 -0.013 GPa. From the first points, with the atoms clamped, it is 0.185 -0.117 -0.065 0.026 1.784 -0.079 GPa. The atoms relaxed away from where the strain put them. Taking half the difference between the two signs, the root mean square and the largest shift of each element are, in mÅ: O 17.5 and 27.1; Al 13.8 and 22.1; Sc 16.4 and 16.4; Y 13.2 and 13.2; Hg 41.7 and 58.1.

Strain 6. Less the offset, the relaxed stress is -0.085 -0.093 -0.088 -0.021 -0.021 1.652 GPa, and the opposite strain's -0.057 -0.061 -0.005 0.029 0.009 -1.645. Half their difference is -0.014 -0.016 -0.041 -0.025 -0.015 1.649 GPa. From the first points, with the atoms clamped, it is 0.000 -0.002 0.030 -0.091 -0.079 2.207 GPa. The atoms relaxed away from where the strain put them. Taking half the difference between the two signs, the root mean square and the largest shift of each element are, in mÅ: O 8.3 and 17.3; Al 9.3 and 16.2; Sc 11.7 and 11.7; Y 6.5 and 6.5; Hg 10.5 and 11.8.

### Checks

The energies give a second estimate of each strain's stiffness, ε·Cε/|ε|², which owes nothing to the stresses. It can be much noisier, since the number of plane waves changes in steps with the cell, and so is only a check against gross errors. The sag is the work done on a cell, by the trapezoid rule, less its rise in energy, as a mean over the two signs. It is near zero if the response is linear, and large if the atoms or electrons fell into another state.

| strain | stiffness from the stresses (GPa) | from the energies (GPa) | mean sag (meV/atom) | largest shift of an atom (mÅ) | largest stress that the fit misses (GPa) |
| --- | --- | --- | --- | --- | --- |
| 1 | 329.8 | 329.2 | 0.002 | 29.3 | 0.006 |
| 2 | 345.9 | 347.5 | -0.005 | 97.6 | 0.006 |
| 3 | 261.2 | 260.9 | 0.001 | 68.6 | 0.002 |
| 4 | 47.5 | 46.8 | 0.005 | 37.8 | 0.001 |
| 5 | 45.0 | 45.2 | -0.001 | 61.8 | 0.001 |
| 6 | 109.9 | 109.6 | 0.002 | 18.5 | 0.002 |

To test the k-mesh, strain 1's relaxed cells were calculated again on a 4×3×3 mesh, without relaxing further. Less the offset, the stress came out, in GPa, as:

```
strain 1          3.1773 1.1479 0.7266 -0.0239 0.0512 -0.0232
strain 1 reversed -3.4183 -1.3204 -0.8676 0.0236 -0.0662 -0.0076
```

Divided by the strain's smallest component, 1%, the change in half their difference moves a constant by at most 0.01 GPa.

To test the strain's size, strain 6 was repeated at half of it.

For ε₆ = 0.75%, the points were:

```
point 1
DAV:  10    -0.550636717980E+03   -0.18674E-06   -0.32033E-06  2952   0.145E-02
   1 F= -.55063672E+03 E0= -.55063672E+03  d E =-.333667E-14
  in kB      -2.04788    -1.99102    -2.28081   -10.96310     0.42992     0.46080
  largest force 127.8 meV/Å
point 2
DAV:  10    -0.550639897483E+03   -0.17694E-06   -0.12124E-05  4248   0.225E-02
   1 F= -.55063990E+03 E0= -.55063990E+03  d E =-.163468E-26
  in kB      -2.05510    -1.73461    -1.74624    -8.13096     0.13734     0.21820
  largest force 33.1 meV/Å
point 3
DAV:  12    -0.550635753330E+03   -0.97593E-06   -0.72437E-06  3600   0.175E-02
   1 F= -.55063575E+03 E0= -.55063575E+03  d E =-.185179E-19
  in kB      -1.42293    -3.14785    -2.75918    -6.72933    -0.18115    -0.71125
  largest force 77.9 meV/Å
point 4
DAV:  12    -0.550639792618E+03   -0.15041E-05   -0.11823E-05  3488   0.205E-02
   1 F= -.55063979E+03 E0= -.55063979E+03  d E =-.117754E-17
  in kB      -1.90462    -2.18245    -2.11858    -8.16701     0.08441     0.00644
  largest force 14.9 meV/Å
point 5
DAV:  14    -0.550639910680E+03   -0.65847E-08   -0.55213E-08  2080   0.209E-03
   1 F= -.55063991E+03 E0= -.55063991E+03  d E =-.880332E-17
  in kB      -1.94919    -2.04236    -2.02106    -8.19853     0.09490     0.09880
  largest force 6.2 meV/Å
point 6
DAV:  14    -0.550639952875E+03    0.32602E-06   -0.56890E-07  2096   0.421E-03
   1 F= -.55063995E+03 E0= -.55063995E+03  d E =-.992445E-17
  in kB      -1.98078    -1.94907    -1.93720    -8.19525     0.12526     0.14339
  largest force 3.4 meV/Å
point 7
DAV:  14    -0.550639940284E+03   -0.52314E-08   -0.17688E-07  2080   0.413E-03
   1 F= -.55063994E+03 E0= -.55063994E+03  d E =-.845113E-17
  in kB      -2.04247    -1.76215    -1.80203    -8.20089     0.11044     0.21639
  largest force 2.1 meV/Å
point 8
DAV:  14    -0.550639940292E+03   -0.76034E-09   -0.24982E-09  2080   0.537E-04
   1 F= -.55063994E+03 E0= -.55063994E+03  d E =-.858941E-17
  in kB      -2.04707    -1.76655    -1.80694    -8.20155     0.11074     0.21605
  largest force 4.3 meV/Å
```

For ε₆ = −0.75%, the points were:

```
point 1
DAV:  10    -0.550636095393E+03   -0.34123E-06   -0.32567E-06  2928   0.146E-02
   1 F= -.55063610E+03 E0= -.55063610E+03  d E =-.131368E-27
  in kB      -2.04979    -2.00902    -1.98245    11.10021    -0.47579    -0.32449
  largest force 129.3 meV/Å
point 2
DAV:  10    -0.550639360878E+03   -0.21648E-06   -0.42529E-06  2592   0.114E-02
   1 F= -.55063936E+03 E0= -.55063936E+03  d E =-.306768E-17
  in kB      -2.13537    -2.09590    -2.40869     8.26564    -0.17204     0.03716
  largest force 7.0 meV/Å
point 3
DAV:   8    -0.550639331469E+03   -0.60003E-06   -0.38106E-06  2752   0.118E-02
   1 F= -.55063933E+03 E0= -.55063933E+03  d E =-.161167E-33
  in kB      -2.15411    -2.23983    -2.43234     8.37751    -0.11904    -0.08614
  largest force 8.6 meV/Å
point 4
DAV:   8    -0.550639311377E+03   -0.23293E-05   -0.10417E-05  3592   0.163E-02
   1 F= -.55063931E+03 E0= -.55063931E+03  d E =-.184299E-27
  in kB      -2.16245    -1.98566    -2.19026     8.45874    -0.06580    -0.06028
  largest force 22.8 meV/Å
point 5
DAV:  14    -0.550639367778E+03    0.55625E-07   -0.27007E-07  2080   0.365E-03
   1 F= -.55063937E+03 E0= -.55063937E+03  d E =-.197675E-23
  in kB      -2.11481    -2.10093    -2.36004     8.35463    -0.14142    -0.06229
  largest force 3.0 meV/Å
point 6
DAV:  14    -0.550639368349E+03   -0.47876E-08   -0.62346E-08  2080   0.251E-03
   1 F= -.55063937E+03 E0= -.55063937E+03  d E =-.551718E-22
  in kB      -2.10681    -2.13457    -2.35506     8.32427    -0.16483    -0.02147
  largest force 7.1 meV/Å
point 7
DAV:  14    -0.550639371272E+03    0.18554E-09   -0.60024E-08  2080   0.193E-03
   1 F= -.55063937E+03 E0= -.55063937E+03  d E =-.853365E-22
  in kB      -2.10155    -2.12903    -2.34895     8.30147    -0.14403     0.00624
  largest force 3.7 meV/Å
point 8
DAV:  14    -0.550639377222E+03   -0.79199E-08   -0.40375E-08  2080   0.195E-03
   1 F= -.55063938E+03 E0= -.55063938E+03  d E =-.111978E-21
  in kB      -2.12143    -2.09557    -2.32832     8.28185    -0.14829     0.02464
  largest force 1.8 meV/Å
point 9
DAV:  14    -0.550639377240E+03    0.35288E-09   -0.21688E-09  2080   0.450E-04
   1 F= -.55063938E+03 E0= -.55063938E+03  d E =-.116721E-21
  in kB      -2.12093    -2.09491    -2.32763     8.28191    -0.14845     0.02452
  largest force 2.5 meV/Å
```

Less the offset, the relaxed stress is -0.043 -0.071 -0.067 -0.011 -0.022 0.820 GPa, and the opposite strain's -0.036 -0.038 -0.015 0.015 -0.002 -0.828. Half their difference is -0.004 -0.016 -0.026 -0.013 -0.010 0.824 GPa. Doubled, that is -0.007 -0.033 -0.052 -0.026 -0.019 1.648 GPa, against the whole strain's -0.014 -0.016 -0.041 -0.025 -0.015 1.649. The difference has a part of 0.0070 GPa that is common to the three normal stresses, and at most 0.0135 GPa besides. The first is read as noise in the pressure, which any strain would have, and over a normal strain of 1% it is 0.70 GPa in a constant. The second holds noise as well as any curvature, and over the whole strain's smallest component, 1.5%, it is 0.90 GPa.

### The tensor

A least-squares fit of a tensor with the crystal's symmetry to all these stresses has 15 to spare. It leaves at most 0.62 GPa unexplained in a constant, and a standard deviation of 0.28 GPa. With the atoms relaxed it is, in GPa:

```
   329.8    124.0     79.9     -2.3      6.1     -0.9
   124.0    345.9     75.9      7.5    -13.3     -1.0
    79.9     75.9    261.2     -4.1    -14.0     -2.7
    -2.3      7.5     -4.1     47.5      2.9     -1.7
     6.1    -13.3    -14.0      2.9     45.0     -0.9
    -0.9     -1.0     -2.7     -1.7     -0.9    109.9
```

With the atoms clamped it is:

```
   395.0    116.2     92.8     -5.5     12.4      0.0
   116.2    455.9     90.6      5.8     -7.8     -0.1
    92.8     90.6    396.7     -3.1     -4.3      2.0
    -5.5      5.8     -3.1    116.2      1.7     -6.0
    12.4     -7.8     -4.3      1.7    118.9     -5.2
     0.0     -0.1      2.0     -6.0     -5.2    147.1
```

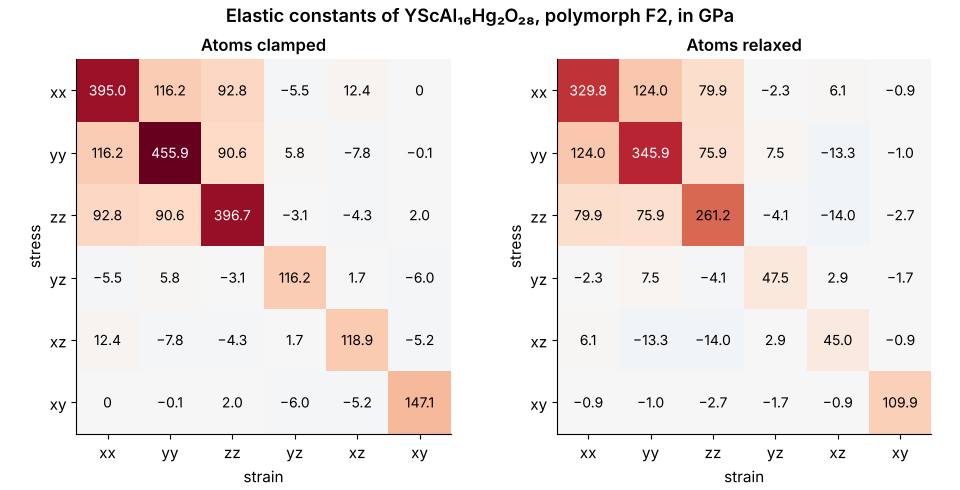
The elastic constants of polymorph F2 in GPa, with the atoms carried along by the strain (left) and after they relax (right). The atoms' own relaxation lowers the six diagonal constants by 17 to 62%.

The error bar of a constant is taken as the root of the summed squares of the fit's scatter, the change with the mesh and the change with the size of the strain, which is √(0.28² + 0.01² + 0.90²) = 0.94 GPa. A constant with an index of 1, 2 or 3 also has the noise in the pressure, which makes √(0.94² + 0.70²) = 1.17 GPa. It covers those alone, as far as the runs here test them. It leaves out the cutoff, the Fourier grids, the limit on forces, the stress left in the unstrained cell, the functional's error and the effect of temperature.

A crystal is mechanically stable if every strain costs energy, which needs all six eigenvalues to be positive in Kelvin's form, where each shear's row and column is multiplied by √2. They are 81.5, 96.9, 211.5, 218.9, 221.7 and 511.3 GPa. It is mechanically stable, since the tensor's least eigenvalue is 81.5 GPa, for a strain in the proportions ε₁ = −0.1, ε₂ = 0.09, ε₃ = 0.07, ε₄ = −0.52, ε₅ = 1. This tests uniform strains only. The atoms relax within each strained cell's own size and symmetry, so an unstable vibration need not show.

### A polycrystal's moduli

The compliance is the tensor's inverse. In 1/TPa it is:

```
    3.71    -1.20    -0.84     0.36    -1.14    -0.01
   -1.20     3.51    -0.61    -0.73     1.06     0.00
   -0.84    -0.61     4.34     0.36     1.26     0.11
    0.36    -0.73     0.36    21.32    -1.51     0.32
   -1.14     1.06     1.26    -1.51    23.16     0.20
   -0.01     0.00     0.11     0.32     0.20     9.11
```

Voigt's bound gives every grain the same strain. With A = C₁₁ + C₂₂ + C₃₃ = 936.9, B = C₁₂ + C₁₃ + C₂₃ = 279.8 and D = C₄₄ + C₅₅ + C₆₆ = 202.5 GPa, the bulk modulus is (A + 2B)/9 = 166.3 GPa and the shear modulus (A − B + 3D)/15 = 84.3 GPa. Reuss's bound gives every grain the same stress. The same sums of the compliance are A′ = 11.56, B′ = -2.65 and D′ = 53.59 per TPa, so the bulk modulus is 1/(A′ + 2B′) = 159.7 GPa and the shear modulus 15/(4A′ − 4B′ + 3D′) = 68.9 GPa.

Hill's means of the two bounds are K = 163.0 GPa and G = 76.6 GPa. Young's modulus is then 9KG/(3K + G) = 198.7 GPa, and Poisson's ratio (3K − 2G)/(6K + 2G) = 0.297. The universal index of anisotropy comes from the ratios of the bounds, as 5 × 84.295/68.938 + 166.280/159.711 − 6 = 1.15, where an isotropic solid has 0.

Pugh's ratio K/G is 2.13. The larger it is, the more easily the crystal shears for its resistance to compression.

### How it depends on direction

Written with four indices, C_ijkl is the entry of Voigt's matrix, and S_ijkl is that of the compliance above, halved for each of its two pairs of indices that is a shear. Along a unit vector n, Young's modulus is 1/(S_ijkl n_i n_j n_k n_l), and the linear compressibility, by which a pressure shortens that direction, is S_ijkk n_i n_j. The shear modulus and Poisson's ratio also depend on a second direction at right angles, so the table has their ranges. The squares of the three sound speeds are the eigenvalues of C_ijkl n_j n_l over the density. The directions are those of the conventional cell.

| direction | Young's modulus (GPa) | linear compressibility (1/TPa) | shear modulus (GPa) | Poisson's ratio | sound speeds (km/s) |
| --- | --- | --- | --- | --- | --- |
| [1 0 0] | 269.5 | 1.67 | 43.2 to 109.8 | 0.21 to 0.34 | 3.09, 4.84, 8.38 |
| [0 1 0] | 285.4 | 1.69 | 46.0 to 109.4 | 0.11 to 0.41 | 3.14, 4.83, 8.59 |
| [0 0 1] | 233.0 | 2.72 | 40.9 to 50.8 | 0.17 to 0.20 | 2.96, 3.40, 7.51 |
| [1 1 0] | 288.2 | 1.74 | 48.5 to 104.4 | 0.18 to 0.32 | 3.24, 4.77, 8.51 |
| [1 −1 0] | 286.0 | 1.63 | 41.3 to 108.4 | 0.20 to 0.33 | 2.98, 4.81, 8.53 |
| [1 0 1] | 133.0 | 3.04 | 55.8 to 98.4 | 0.03 to 0.56 | 3.69, 4.73, 6.78 |
| [1 0 −1] | 143.5 | 1.78 | 60.8 to 97.3 | 0.18 to 0.56 | 3.96, 4.74, 7.18 |
| [0 1 1] | 151.0 | 2.32 | 51.4 to 98.3 | 0.09 to 0.56 | 3.58, 4.79, 7.11 |
| [0 1 −1] | 140.9 | 2.34 | 59.9 to 107.0 | 0.15 to 0.52 | 3.97, 4.88, 7.06 |
| [1 1 1] | 134.7 | 2.79 | 63.9 to 109.9 | 0.14 to 0.48 | 4.12, 4.87, 6.81 |
| [1 1 −1] | 163.3 | 1.84 | 56.3 to 109.7 | 0.12 to 0.58 | 3.88, 4.81, 7.49 |
| [1 −1 1] | 129.3 | 2.53 | 74.8 to 103.6 | 0.11 to 0.56 | 4.31, 4.66, 7.13 |
| [1 −1 −1] | 137.2 | 1.67 | 69.4 to 107.1 | 0.15 to 0.62 | 4.17, 4.75, 7.36 |

Over all directions, given as Cartesian unit vectors, Young's modulus runs from 126.1 GPa along (0.44, -0.53, 0.73) to 292.4 GPa along (-0.38, 0.92, 0.06), and the linear compressibility runs from 1.42 per TPa along (0.91, -0.18, -0.37) to 3.12 per TPa along (0.37, 0.01, 0.93). The shear modulus runs from 40.9 to 111.9 GPa, and Poisson's ratio from 0.03 to 0.62.

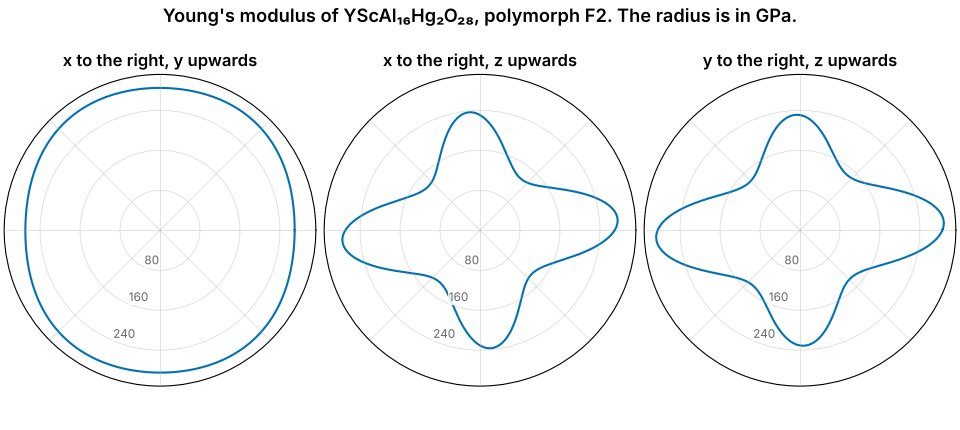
Young's modulus of polymorph F2 along each direction in the three Cartesian planes. An isotropic solid would give three equal circles. Over all directions, in these planes or not, it runs from 126.1 to 292.4 GPa.

### Sound and the Debye temperature

With the standard atomic masses, the cell's 1414.72 u in 500.40 Å³ make a density ρ of 4.695 g/cm³. In a polycrystal the longitudinal speed is √((K + 4G/3)/ρ) = 7.515 km/s and the transverse √(G/ρ) = 4.040 km/s. With these as v_l and v_t, Debye's mean speed is v = [(2/v_t³ + 1/v_l³)/3]^(−1/3) = 4.511 km/s. Averaging the single crystal's own 1/v³ over directions gives 4.424 km/s instead. With 48 atoms in the cell, Debye's wave number is k_D = (6π² N/V)^(1/3) = 1.7843 per Å, and the Debye temperature is ħ k_D v/k_B = 615 K. It governs the lattice's heat capacity at low temperatures, and ignores the optical branches.

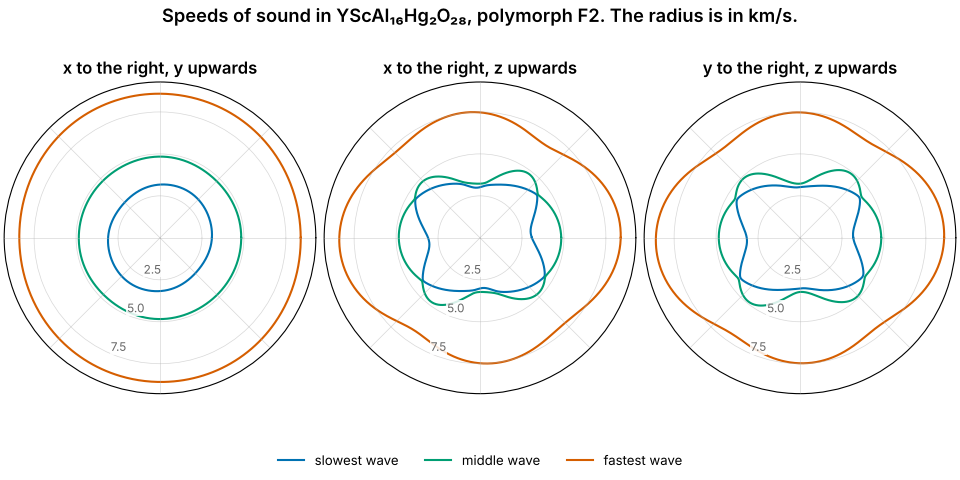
The phase speeds of the three sound waves of polymorph F2 along each direction in the three Cartesian planes. In these planes the slowest falls to 2.97 km/s, and the fastest reaches 8.60 km/s.

For error bars, the working above was repeated on 1,000 tensors. In each, every independent constant was shifted by a Gaussian draw with a standard deviation of 0.94 GPa. The noise in the pressure, 0.70 GPa, was drawn once for all the constants whose indices are both at most 3, and separately for each that has one such index. Half the range that holds the middle 68% of the results gives K = 163.0 ± 0.8 GPa, G = 76.6 ± 0.5 GPa, a Young's modulus of 198.7 ± 1.1 GPa, a Poisson's ratio of 0.297 ± 0.001, a longitudinal speed of 7.52 ± 0.01 km/s, a transverse speed of 4.04 ± 0.01 km/s and a Debye temperature of 615 ± 2 K. These leave out the uncertainty of Hill's mean itself, which the bounds put within ±3.3 GPa for K and ±7.7 GPa for G.

### Films

A film that is held to a substrate has an equal strain e in its plane and no stress on its faces. Its energy per volume is M e², where M is the plane's biaxial modulus, and its strain along the normal is proportional to e. The tensor gives these for the low-index planes:

| plane | biaxial modulus (GPa) | normal strain over e | energy at a misfit of 2% (meV/atom) |
| --- | --- | --- | --- |
| (1 0 0) | 325.3 | -0.60 | 8.5 |
| (0 1 0) | 316.9 | -0.59 | 8.2 |
| (0 0 1) | 414.8 | -0.60 | 10.8 |
| (1 1 0) | 320.6 | -0.64 | 8.3 |
| (1 0 1) | 288.0 | -1.01 | 7.5 |
| (1 0 −1) | 228.4 | -1.02 | 5.9 |
| (1 −1 0) | 314.2 | -0.59 | 8.2 |
| (0 1 1) | 263.5 | -0.99 | 6.9 |
| (0 1 −1) | 248.5 | -1.00 | 6.5 |
| (1 1 1) | 269.1 | -1.01 | 7.0 |
| (1 1 −1) | 286.8 | -0.76 | 7.5 |
| (1 −1 1) | 270.4 | -0.97 | 7.0 |
| (1 −1 −1) | 242.5 | -0.96 | 6.3 |

### How far to trust it

These are the constants of a perfect crystal at 0 K without vibrations. Warming usually softens a crystal, and pores soften a polycrystal much more. No error bar here covers the functional's own error. The cell has no centre of inversion, so a strain may polarise it. These constants are at zero electric field, and the sound speeds leave out the stiffening that such a polarisation would bring.

## Ideal strength of YScAl16Hg2O28, polymorph F2

The ideal strength is the highest stress that a perfect crystal bears before it gives way. A real one fails at its flaws far sooner, but the ideal strength sets the limit, and shows which bonds go first and whether shear or tension is the easier way to fail.

The values are for this polymorph's structure F2-1.

The settings and the unstrained structure are those of the elastic constants: VASP with plane waves up to 600 eV and r²SCAN+rVV10, in a cell of 48 atoms with a 3×3×2 k-mesh. There is no spin polarisation or spin–orbit coupling. A load is applied in steps, each to the last one's relaxed cell. One strain is imposed, and the other five and the atoms relax until those stresses match the unstrained cell's, to forces under 10 meV/Å, or 20 after eight points. A relaxation starts from a guess in the open learned potential PET-OMat, where that stays near the start. That guess could break a bond too soon, so where the stress falls by over 3% straight after its highest, the step is done again without it. A load ends once its stress has fallen by about 2% from its highest, or after twelve steps, or at a step that doesn't settle. So only the first peak is found, which may be a slip or a change of structure rather than a fracture. The first pull is across the most widely spaced planes. The shear slides the most widely spaced planes along their shortest repeat, in one sense only. The cell keeps whatever symmetry the load leaves it, so a weaker way of failing that breaks that symmetry, or needs a larger cell, would be missed. The numbers of k-points and of points in the Fourier grids stay as they were, so along a stretch the k-mesh gets finer and the grids coarser.

For each point the listings have VASP's last cycle, its energy in eV and its stress, and then the largest force. The stress is in kbar, in the order xx, yy, zz, xy, yz, zx, and is positive in compression. In the tables it is multiplied by −0.1 and resolved on the load. It is the true stress, and the strain is the engineering one. Normal stresses first have the finite basis's offset taken off, which is 0.248 GPa, with tension positive, times the unstrained volume over the cell's own. The unstrained cell keeps a stress of -0.033 -0.039 -0.032 0.001 -0.008 -0.010 GPa, with tension positive and in the order xx, yy, zz, yz, xz, xy. Indices are the conventional cell's, and Cartesian directions refer to the frame that has x along a and y in the plane of a and b. The unstrained cell's last point was:

```
DAV:  14    -0.550649259399E+03   -0.60754E-09   -0.27650E-09  2072   0.512E-04
   1 F= -.55064926E+03 E0= -.55064926E+03  d E =-.291867E-19
  in kB      -2.15060    -2.08516    -2.15638     0.09609    -0.01441     0.07635
```

Gaps are followed on the k-mesh alone, whose points are in the calculated cell's reciprocal vectors, so the true one may be smaller.

The levels, in eV, are:

```
on the mesh  k = 0.0000 0.3333 0.5000  highest filled 5.5667  lowest empty 8.6094
on the mesh  k = 0.0000 0.3333 0.0000  highest filled 5.4942  lowest empty 8.6067
```

The gap is 8.6067 − 5.5667 = 3.0400 eV.

### The pull across (0 0 1)

In Cartesian axes the pull is along (0.00, 0.00, 1.00). Each step adds a strain of 4% to the last cell.

Step 1:

```
point 1
DAV:   9    -0.549723959541E+03    0.15365E-05   -0.14616E-05  4752   0.278E-02
   1 F= -.54972396E+03 E0= -.54972396E+03  d E =-.497334E-35
  in kB     -33.78097   -33.07399  -145.63955    -0.59734     1.30674     1.40986
  largest force 706.1 meV/Å
point 2
DAV:  12    -0.550102194035E+03   -0.20516E-05   -0.12414E-05  4416   0.293E-02
   1 F= -.55010219E+03 E0= -.55010219E+03  d E =-.100359E-34
  in kB      -2.34553    -1.78879   -87.80561     0.11508     0.12488     0.82469
  largest force 133.4 meV/Å
point 3
DAV:  13    -0.550114247711E+03   -0.97532E-06   -0.12873E-05  4200   0.204E-02
   1 F= -.55011425E+03 E0= -.55011425E+03  d E =-.154782E-25
  in kB      -1.36069    -2.22304   -85.98855    -0.22889     0.11442    -0.27569
  largest force 181.8 meV/Å
point 4
DAV:  27    -0.550117290401E+03   -0.65769E-05   -0.79838E-05  4352   0.531E-02
   1 F= -.55011729E+03 E0= -.55011729E+03  d E =-.262251E-45
  in kB      -2.24799    -2.76975   -85.94619    -0.12141    -0.32197    -0.25523
  largest force 105.2 meV/Å
point 5
DAV:  12    -0.550120279073E+03   -0.58935E-06   -0.69783E-06  3184   0.150E-02
   1 F= -.55012028E+03 E0= -.55012028E+03  d E =-.671712E-35
  in kB      -1.17674    -1.15955   -83.22426     0.09266    -0.18310    -0.13157
  largest force 51.4 meV/Å
point 6
DAV:  11    -0.550121352191E+03   -0.22146E-05   -0.87778E-06  3664   0.179E-02
   1 F= -.55012135E+03 E0= -.55012135E+03  d E =-.972950E-24
  in kB      -1.97764    -1.81302   -81.73002     0.15241    -0.15562    -0.20221
  largest force 52.1 meV/Å
point 7
DAV:   9    -0.550122600116E+03    0.79796E-06   -0.51258E-06  3256   0.229E-02
   1 F= -.55012260E+03 E0= -.55012260E+03  d E =-.235124E-22
  in kB      -2.40256    -2.44372   -80.24620     0.05685    -0.13379    -0.06877
  largest force 95.5 meV/Å
point 8
DAV:  11    -0.550128093456E+03    0.48926E-06   -0.14124E-05  4448   0.174E-02
   1 F= -.55012809E+03 E0= -.55012809E+03  d E =-.619429E-22
  in kB      -1.82015    -2.47480   -74.26769    -0.13035     0.09963    -0.30380
  largest force 114.1 meV/Å
point 9
DAV:  12    -0.550172137999E+03   -0.60040E-06   -0.41962E-06  2944   0.205E-02
   1 F= -.55017214E+03 E0= -.55017214E+03  d E =-.217316E-38
  in kB       1.17993    -2.02516   -60.57550    -0.36049    -0.22825     1.05616
  largest force 309.6 meV/Å
point 10
DAV:  11    -0.550253615856E+03   -0.10623E-05   -0.87788E-06  3720   0.206E-02
   1 F= -.55025362E+03 E0= -.55025362E+03  d E =-.512939E-51
  in kB       3.16699    -2.02163   -48.05093    -0.44095    -0.54348     1.89366
  largest force 407.9 meV/Å
point 11
DAV:  12    -0.550272247135E+03   -0.83834E-07   -0.64254E-06  3272   0.240E-02
   1 F= -.55027225E+03 E0= -.55027225E+03  d E =-.945102E-30
  in kB      -9.20019    -4.05902   -43.16352    -0.81927    -1.38135     3.00963
  largest force 919.0 meV/Å
point 12
DAV:  12    -0.550284108111E+03   -0.18710E-05   -0.21838E-05  5888   0.310E-02
   1 F= -.55028411E+03 E0= -.55028411E+03  d E =-.968016E-52
  in kB       9.03335    -1.23100   -29.40244     0.77606    -0.80421    -0.07607
  largest force 929.2 meV/Å
point 13
DAV:  10    -0.550329166515E+03   -0.16283E-05   -0.19818E-05  5312   0.233E-02
   1 F= -.55032917E+03 E0= -.55032917E+03  d E =-.100022E-48
  in kB       7.89718     0.41806   -37.62625     0.72838     0.03634    -0.30452
  largest force 648.5 meV/Å
point 14
DAV:  12    -0.550269547681E+03    0.83370E-06   -0.37325E-06  2776   0.190E-02
   1 F= -.55026955E+03 E0= -.55026955E+03  d E =-.103922E-28
  in kB     -14.30986    -3.83870   -36.58618    -0.02610    -0.20566     2.26885
  largest force 1752.2 meV/Å
point 15
DAV:  13    -0.550371999990E+03    0.14285E-05   -0.12649E-05  4600   0.264E-02
   1 F= -.55037200E+03 E0= -.55037200E+03  d E =-.276876E-44
  in kB       0.16313    -0.86517   -41.60600     0.07298    -1.01356     2.55412
  largest force 316.4 meV/Å
point 16
DAV:  12    -0.550405710317E+03   -0.15389E-05   -0.18160E-06  2600   0.149E-02
   1 F= -.55040571E+03 E0= -.55040571E+03  d E =-.370333E-38
  in kB      -1.94040    -2.02205   -38.36394    -0.14427    -0.65843     1.92351
  largest force 330.5 meV/Å
point 17
DAV:  12    -0.550447243724E+03   -0.17159E-05   -0.28377E-06  2776   0.176E-02
   1 F= -.55044724E+03 E0= -.55044724E+03  d E =-.307961E-31
  in kB      -2.47077    -2.12667   -35.77472    -0.08516    -0.48865     1.95598
  largest force 422.6 meV/Å
point 18
DAV:  12    -0.550504397597E+03    0.11867E-05   -0.43379E-06  3144   0.271E-02
   1 F= -.55050440E+03 E0= -.55050440E+03  d E =-.207080E-35
  in kB      -2.55051    -3.00493   -33.29173     0.31104    -0.87602     0.78276
  largest force 353.9 meV/Å
```

The last point's cell, positions and forces are:

```
  volume of cell :      519.17
      direct lattice vectors                 reciprocal lattice vectors
     7.224450162 -0.010047960  0.459370198     0.137819215  0.018285128  0.009830156
    -0.960152308  7.346984170 -0.204789188    -0.001131929  0.136541794  0.020788308
    -0.499496578 -1.493206908  9.780486076    -0.006496798  0.002000171  0.102217981

 POSITION                                       TOTAL-FORCE (eV/Angst)
 -----------------------------------------------------------------------------------
      2.85699      0.88431      8.80457         0.028604      0.007579     -0.017439
      0.09301      5.71652      5.66681        -0.008289     -0.085254     -0.029811
      0.87846      5.75510      0.87196        -0.002915      0.029524     -0.003336
     -0.87963      6.06418      2.80820         0.013859      0.013750     -0.095795
      1.42092      5.52339      8.44458         0.068441     -0.020712      0.049852
      5.84104      3.40726      3.17473        -0.008207      0.019243     -0.002321
      5.38275      4.88355      1.04653        -0.061147      0.014270     -0.026816
      4.88324     -0.99071      8.93587         0.000952      0.005765      0.003670
      3.44960      3.62356      8.75359         0.003284     -0.000822     -0.000606
      2.79121      3.97885      1.10183         0.000861      0.019976     -0.044367
      2.61498      0.99086      5.45319        -0.036101      0.048521     -0.057289
      3.30693      6.64523      0.91977        -0.043235      0.001921      0.008098
      1.07495      4.24334      2.95056        -0.012570      0.042353     -0.008869
      0.31079      2.96573      0.82709         0.008205      0.005031     -0.035256
      6.04681      4.58315      8.37617        -0.044826     -0.004197      0.051735
     -0.19364      2.72666      5.73438         0.013792      0.006421      0.020351
      4.82757      2.28609      1.11303        -0.028766      0.013416     -0.005840
      3.13538      2.50351      3.21663        -0.009710      0.034216     -0.024499
      5.43507      1.82022      8.44611        -0.049195     -0.023693      0.038530
      0.55227      1.46021      2.87826        -0.098070     -0.049728      0.031028
      2.14739      1.27573      0.89914         0.030168     -0.013517     -0.011097
      0.86732      2.72077      8.43216         0.039220     -0.016215      0.022380
      5.76465     -0.15580      6.32923        -0.098814      0.015029     -0.185149
      6.77025      0.11272      1.39446        -0.008229     -0.034563     -0.000765
      5.20607      0.67261      3.41542        -0.148145     -0.019172      0.001202
      0.29288      0.04787      8.01464        -0.018678      0.031273      0.048999
      3.72077      5.22834      3.13532        -0.011174      0.039419      0.011304
      2.50628     -0.31221      3.17192        -0.011761      0.033088      0.042707
      0.04424      5.81923      7.43134        -0.002715     -0.024314     -0.095853
      3.29976     -0.59476      9.82273        -0.006297      0.008725     -0.019084
     -0.32707      4.55405      1.57868        -0.017363     -0.019975      0.059523
      4.22460      3.64084      2.37276         0.005850     -0.014454      0.049591
      1.77745      4.00928      9.33949        -0.010655     -0.013247     -0.020848
      4.57487      4.86670      9.51452         0.032076      0.003168     -0.025617
      1.71060      2.68180      2.12882        -0.049721     -0.043646      0.079889
      6.23986      1.78006      2.23468         0.062564      0.051039      0.032457
      3.98803      2.08993      9.51182         0.002422     -0.030721     -0.035575
     -0.58207      2.97870      7.45179         0.038199      0.009480     -0.067338
      3.50577      0.93676      3.91040         0.303245     -0.020345      0.181408
      1.19805     -0.01590      1.85642        -0.070456      0.064810      0.019162
      5.78106      0.16287      8.03280         0.002099     -0.012338      0.043883
      1.11729      1.09405      9.25096        -0.018492     -0.006674     -0.043003
      4.76227      6.47557      2.40820         0.008050      0.022754      0.070928
      2.21568      5.54136      2.21620        -0.006188     -0.078398      0.007744
     -0.30791      4.22191      4.40213        -0.011013     -0.026659      0.146755
      0.47451      0.36740      4.88235         0.076343      0.079168     -0.076205
      3.58278      5.42369      6.00825         0.066781     -0.036155     -0.006298
      2.80999      2.99169      6.11158         0.087715     -0.025145     -0.082119
 -----------------------------------------------------------------------------------
    total drift:                                0.007285     -0.001553     -0.004361
```

The levels, in eV, are:

```
on the mesh  k = 0.3333 0.0000 0.5000  highest filled 4.9574  lowest empty 8.5701
on the mesh  k = 0.0000 0.3333 0.0000  highest filled 4.8669  lowest empty 8.4928
```

The gap is 8.4928 − 4.9574 = 3.5354 eV.

The table follows the longest of each kind of bond that the unstrained crystal has, which are the contacts within 1.2 times an atom's nearest distance and under 1 Å longer than the sum of the covalent radii, or else under 1.1 times that sum, counting only a cation's distances to anions. Together, the steps are:

| strain (%) | stress (GPa) | energy (meV/atom) | volume (Å³/atom) | space group | gap on the mesh (eV) | longest Al–O (Å) | longest Hg–O (Å) | longest Sc–O (Å) | longest Y–O (Å) |
| --- | --- | --- | --- | --- | --- | --- | --- | --- | --- |
| 0.00 | -0.032 | 0.00 | 10.425 | P1 | 3.040 | 2.114 | 2.753 | 2.174 | 2.540 |
| 4.00 | 3.090 | 3.02 | 10.816 | P1 | 3.535 | 3.485 | 2.898 | 2.502 | 3.166 |

At step 1 the atoms were still moving when the relaxation stopped, with a force of 354 meV/Å, so that row is no relaxed state. 

The crystal gave way or kept moving within the first step, so these steps don't measure its strength along this load.

### The shear on (0 0 −1) along [1 0 0]

In Cartesian axes the plane's normal is (0.00, 0.00, -1.00), and the side that it faces slides along (1.00, 0.00, 0.00). Each step adds a strain of 5.3% to the last cell. At step 4 the stress fell when the relaxation started from the guess, so that run is set aside, and from that step on the listings are of runs without one.

Step 1:

```
point 1
DAV:  10    -0.550443410157E+03   -0.19114E-06   -0.31563E-06  2784   0.166E-02
   1 F= -.55044341E+03 E0= -.55044341E+03  d E =-.778623E-18
  in kB      -1.80409    -1.43061    -2.17557     1.17708    -0.25352    19.23840
  largest force 156.7 meV/Å
point 2
DAV:  16    -0.550454738685E+03   -0.55453E-06   -0.27679E-06  2304   0.169E-02
   1 F= -.55045474E+03 E0= -.55045474E+03  d E =-.471612E-22
  in kB      -1.56460    -2.03278    -2.70406    -0.11410     0.17119    21.11636
  largest force 88.0 meV/Å
point 3
DAV:  12    -0.550457516254E+03   -0.27249E-06   -0.11109E-05  3528   0.140E-02
   1 F= -.55045752E+03 E0= -.55045752E+03  d E =-.615768E-20
  in kB      -2.17645    -2.33997    -2.59218    -0.07634     0.05122    21.51700
  largest force 76.3 meV/Å
point 4
DAV:  12    -0.550452687303E+03   -0.12450E-06   -0.20394E-05  4288   0.316E-02
   1 F= -.55045269E+03 E0= -.55045269E+03  d E =-.153367E-20
  in kB      -2.53403    -2.11162    -0.84154    -0.01109    -0.41163    23.43727
  largest force 146.8 meV/Å
point 5
DAV:  12    -0.550458556121E+03    0.13413E-05   -0.46106E-06  3200   0.234E-02
   1 F= -.55045856E+03 E0= -.55045856E+03  d E =-.393963E-21
  in kB      -2.29658    -1.96934    -2.22658     0.05848    -0.12406    21.99426
  largest force 21.3 meV/Å
point 6
DAV:   8    -0.550458599114E+03   -0.48380E-06   -0.24828E-06  2608   0.960E-03
   1 F= -.55045860E+03 E0= -.55045860E+03  d E =-.384368E-20
  in kB      -2.20941    -2.08586    -2.15394     0.08104     0.00390    22.02093
  largest force 6.8 meV/Å
```

The last point's cell, positions and forces are:

```
  volume of cell :      499.46
      direct lattice vectors                 reciprocal lattice vectors
     7.233251463  0.004675294 -0.002443620     0.138247859  0.017771665  0.026442505
    -0.946259552  7.324099207  0.024843285    -0.000082008  0.136462756  0.018340471
    -1.639468772 -1.267481728  9.423400418     0.000036066 -0.000355154  0.106077311

 POSITION                                       TOTAL-FORCE (eV/Angst)
 -----------------------------------------------------------------------------------
      1.61279      1.15506      8.28013        -0.000016     -0.001237      0.000297
     -0.96746      6.04502      5.57733         0.000811     -0.000872      0.000290
      0.92842      5.74216      0.97478        -0.000630      0.000317      0.000031
     -0.82978      5.96899      2.79266        -0.000282      0.001239      0.000896
      0.20364      5.76103      8.20473         0.000842     -0.000424     -0.000239
      5.91301      3.35992      2.73374        -0.000090      0.000975      0.000170
      5.41799      4.84888      0.61449        -0.000333     -0.000084     -0.000046
      3.64556     -0.71114      8.07707        -0.000291     -0.000418      0.000686
      2.18716      3.86240      8.21436         0.000049     -0.000254     -0.000231
      2.75810      3.94158      1.07583         0.000163     -0.000084     -0.000653
      1.96471      1.06795      5.18396         0.000128      0.000411     -0.000802
      3.38831      6.64266      0.78875        -0.000661     -0.000539      0.000632
      1.06126      4.15814      2.99703        -0.000493      0.001179      0.000384
      0.28772      2.92377      0.82777        -0.000144     -0.000383     -0.000247
      4.79936      4.83289      7.66717         0.000399     -0.000388     -0.000814
     -1.11431      2.97378      5.56663        -0.000983     -0.001760     -0.000237
      4.80526      2.25698      0.78197        -0.000571     -0.000161      0.000046
      3.22155      2.41022      3.16631        -0.000594      0.001464      0.000465
      4.17908      2.11540      7.64002         0.000269     -0.000940     -0.000317
      0.56925      1.38193      2.82034        -0.000699      0.000474      0.000622
      2.15451      1.27284      0.82282        -0.000286     -0.000029      0.000219
     -0.37332      2.97844      8.20886        -0.000803     -0.000652      0.000185
      4.54610      0.33571      5.42603        -0.001885     -0.003243      0.000676
      6.77978      0.12728      0.84289        -0.000488     -0.000187      0.000874
      5.33848      0.66025      3.01392        -0.002206      0.000183      0.002321
     -0.96234      0.34150      7.60500         0.000460     -0.001112     -0.000442
      3.87408      5.14040      2.97619         0.000100      0.001603     -0.000620
      2.66399     -0.38882      3.04394        -0.000554      0.000903     -0.000075
     -1.22321      6.06804      7.30190        -0.000752     -0.000050      0.000136
      2.11981     -0.34146      9.24396         0.000374      0.001119      0.000624
     -0.30916      4.50768      1.57626        -0.000176     -0.000211      0.000028
      4.22499      3.51627      2.19080         0.000026     -0.000404     -0.000010
      0.61155      4.22637      9.06018         0.000268     -0.001114      0.000678
      3.40214      5.10446      8.89624        -0.000029     -0.000393      0.000349
      1.71855      2.61720      2.15329         0.000029     -0.000334     -0.000492
      6.29283      1.75113      1.74466         0.000201      0.000236     -0.000777
      2.85557      2.33006      8.88372        -0.000715     -0.000348      0.000990
     -1.76365      3.23829      7.19485        -0.005367     -0.000897     -0.002839
      3.50545      0.84591      4.01283         0.001047      0.000395     -0.001175
      1.23807     -0.05857      1.82841        -0.000023     -0.000025      0.000481
      4.52551      0.47240      7.16196         0.000390     -0.000441      0.001350
     -0.07663      1.33138      8.90482         0.000400      0.000215      0.000117
      4.75261      6.46064      2.12181         0.000107     -0.000430     -0.000059
      2.22742      5.40922      2.32851         0.000721     -0.000358     -0.000534
     -0.57947      4.50906      4.32391         0.000980      0.001314     -0.001820
     -0.37082      0.80540      4.78249         0.001458      0.000173     -0.001100
      1.85294      5.69799      5.83013         0.004440      0.002393     -0.002566
      1.96478      3.07522      5.77810         0.005411      0.003177      0.002548
 -----------------------------------------------------------------------------------
    total drift:                               -0.001467      0.003706      0.002683
```

The levels, in eV, are:

```
on the mesh  k = 0.0000 0.3333 0.5000  highest filled 5.6029  lowest empty 8.1886
on the mesh  k = 0.0000 0.3333 0.0000  highest filled 5.5170  lowest empty 8.1865
```

The gap is 8.1865 − 5.6029 = 2.5836 eV.

Step 2:

```
point 1
DAV:  10    -0.549919601505E+03   -0.80461E-06   -0.27823E-06  2816   0.155E-02
   1 F= -.54991960E+03 E0= -.54991960E+03  d E =-.102139E-20
  in kB      -1.83050    -1.26186    -1.30866     0.62074     0.20154    39.94602
  largest force 116.2 meV/Å
point 2
DAV:  12    -0.549924809373E+03    0.18412E-05   -0.49090E-06  2960   0.180E-02
   1 F= -.54992481E+03 E0= -.54992481E+03  d E =-.178107E-26
  in kB      -1.98220    -2.30425    -1.75978     0.04110     0.16286    37.89290
  largest force 98.5 meV/Å
point 3
DAV:  11    -0.549927199458E+03   -0.25339E-06   -0.22329E-06  2560   0.123E-02
   1 F= -.54992720E+03 E0= -.54992720E+03  d E =-.984009E-23
  in kB      -2.24369    -2.11922    -2.09649     0.06015     0.03525    39.51605
  largest force 40.2 meV/Å
point 4
DAV:   8    -0.549927491917E+03   -0.81118E-06   -0.28001E-06  2640   0.130E-02
   1 F= -.54992749E+03 E0= -.54992749E+03  d E =-.149331E-22
  in kB      -2.22777    -2.08510    -2.18764     0.12807    -0.00928    39.03367
  largest force 13.3 meV/Å
point 5
DAV:  10    -0.549927200031E+03   -0.57469E-07   -0.43369E-06  2904   0.165E-02
   1 F= -.54992720E+03 E0= -.54992720E+03  d E =-.281873E-22
  in kB      -2.03120    -1.99894    -2.13785     0.16062     0.00380    38.27746
  largest force 24.2 meV/Å
point 6
DAV:   8    -0.549927535210E+03   -0.78441E-06   -0.57699E-06  3200   0.142E-02
   1 F= -.54992754E+03 E0= -.54992754E+03  d E =-.842735E-22
  in kB      -2.09219    -2.05901    -2.12343     0.11828     0.02698    38.86470
  largest force 9.6 meV/Å
```

The last point's cell, positions and forces are:

```
  volume of cell :      501.02
      direct lattice vectors                 reciprocal lattice vectors
     7.272316870  0.009625409 -0.002424193     0.137495845  0.017493805  0.033716706
    -0.947642040  7.310167087  0.071602542    -0.000174978  0.136601973  0.017470520
    -2.154476229 -1.206478469  9.411875068     0.000036746 -0.001034718  0.106124528

 POSITION                                       TOTAL-FORCE (eV/Angst)
 -----------------------------------------------------------------------------------
      1.12873      1.22783      8.28176         0.000477     -0.000658     -0.000860
     -1.33646      6.12459      5.59314         0.003385     -0.003452      0.002157
      0.93447      5.73119      1.03425        -0.002916      0.000968     -0.000360
     -0.89284      5.93207      2.77876        -0.001962      0.003001      0.003788
     -0.28091      5.80721      8.23717         0.001911     -0.000620     -0.000029
      5.88173      3.32743      2.74950        -0.001911      0.002347      0.001064
      5.46393      4.83890      0.59568        -0.002977      0.001080      0.002311
      3.18086     -0.63445      8.00382         0.000973     -0.000691     -0.001863
      1.70207      3.91819      8.23457         0.000538     -0.000896     -0.001279
      2.72389      3.91997      1.13013        -0.001827      0.000938     -0.001163
      1.65602      1.10156      5.26607         0.004243     -0.003060     -0.003331
      3.41024      6.64389      0.79941         0.000017      0.000626     -0.001571
      0.97522      4.13336      3.05031        -0.001530      0.001051      0.000443
      0.26049      2.91616      0.84144        -0.001294      0.000499      0.000807
      4.34836      4.89947      7.63865         0.000401     -0.000651      0.001623
     -1.48571      3.07235      5.58630         0.002253     -0.002668     -0.001497
      4.81189      2.25055      0.78019        -0.000672      0.000105     -0.000252
      3.13239      2.39078      3.22129        -0.001773      0.001559     -0.000791
      3.73597      2.18717      7.60505         0.001331      0.000020     -0.000088
      0.53020      1.35773      2.82076        -0.002298      0.001902      0.000491
      2.15350      1.27400      0.83468        -0.002192      0.000675     -0.001123
     -0.86665      3.04455      8.24958         0.000580     -0.000467     -0.000446
      4.29893      0.44772      5.40570         0.002129     -0.002161     -0.000075
      6.81608      0.12856      0.78366        -0.002107      0.000897      0.002514
      5.37960      0.64253      2.93565        -0.005286      0.000809      0.002080
     -1.42502      0.39771      7.63506         0.001239      0.000758     -0.001510
      3.86122      5.10595      3.00030        -0.003297      0.002184      0.001215
      1.63093      6.90607      3.15395        -0.000868      0.003143     -0.000527
     -1.69575      6.12681      7.30951         0.000220      0.000004      0.000158
      1.61343     -0.27639      9.24355        -0.000015     -0.000020      0.000113
     -0.33860      4.49191      1.60963         0.000266     -0.000035     -0.000202
      4.18038      3.44708      2.22661         0.000115     -0.000027      0.000157
      0.12579      4.27214      9.12653        -0.000177      0.000039      0.000317
      2.94958      5.15848      8.89048         0.000395      0.000127      0.000234
      1.64896      2.61807      2.17664         0.000638     -0.000105     -0.000494
      6.30933      1.72925      1.72271         0.000329      0.000124     -0.000579
      2.40978      2.38332      8.86367         0.000089      0.000098      0.000435
      5.05520      3.31450      7.18493        -0.002262     -0.000169     -0.001819
      3.11507      0.87731      4.15565         0.001129      0.000047     -0.001153
      1.19602     -0.06512      1.81123         0.000325     -0.000112     -0.000086
      4.13259      0.54711      7.13492         0.000439      0.000113     -0.000204
     -0.56153      1.39769      8.93217         0.000088      0.000245     -0.000328
      4.73219      6.43796      2.12223         0.000139     -0.000718     -0.000302
      2.16861      5.37260      2.45026         0.000159      0.000127     -0.000250
     -0.84603      4.56972      4.34613         0.001089      0.000825      0.000414
     -0.70026      0.92282      4.75390        -0.000618     -0.000417      0.000340
      1.31947      5.74436      6.02461         0.008552     -0.004179     -0.001463
      1.60332      3.14339      5.81142         0.002535     -0.003208      0.002986
 -----------------------------------------------------------------------------------
    total drift:                               -0.007358      0.001303      0.001049
```

The levels, in eV, are:

```
on the mesh  k = 0.0000 0.3333 0.5000  highest filled 5.5285  lowest empty 7.9484
on the mesh  k = 0.0000 0.3333 0.0000  highest filled 5.4301  lowest empty 7.9427
```

The gap is 7.9427 − 5.5285 = 2.4142 eV.

Step 3:

```
point 1
DAV:   8    -0.548733192857E+03    0.17198E-05   -0.18518E-05  5264   0.277E-02
   1 F= -.54873319E+03 E0= -.54873319E+03  d E =-.572017E-33
  in kB      10.01323    -2.58234    10.85888    -2.21011     0.54595   104.67649
  largest force 1260.4 meV/Å
point 2
DAV:  14    -0.549124201673E+03    0.23745E-05   -0.72801E-06  3096   0.266E-02
   1 F= -.54912420E+03 E0= -.54912420E+03  d E =-.188676E-22
  in kB       1.35456    -2.36597     0.50259    -0.09302     1.13095    59.16268
  largest force 615.0 meV/Å
point 3
DAV:  12    -0.549165257602E+03    0.99729E-06   -0.36485E-06  2984   0.173E-02
   1 F= -.54916526E+03 E0= -.54916526E+03  d E =-.614343E-21
  in kB      -0.28374    -2.26099    -4.27439     0.74938    -0.00985    48.90568
  largest force 600.8 meV/Å
point 4
DAV:  12    -0.549262986937E+03    0.17224E-05   -0.41237E-06  2696   0.200E-02
   1 F= -.54926299E+03 E0= -.54926299E+03  d E =-.816069E-15
  in kB      -1.91734    -4.07600    -5.03824     0.04589     0.24896    42.68278
  largest force 506.8 meV/Å
point 5
DAV:  11    -0.549342625697E+03   -0.48083E-06   -0.11051E-05  3704   0.197E-02
   1 F= -.54934263E+03 E0= -.54934263E+03  d E =-.223534E-12
  in kB      -1.48383    -3.91283    -3.54132    -0.72564     2.02718    41.23945
  largest force 361.5 meV/Å
point 6
DAV:  11    -0.549385118362E+03   -0.36118E-07   -0.16963E-05  4560   0.299E-02
   1 F= -.54938512E+03 E0= -.54938512E+03  d E =-.363422-109
  in kB      -0.54335    -4.73646    -2.70899    -0.89652     1.78830    39.72686
  largest force 612.6 meV/Å
point 7
DAV:  14    -0.549249525364E+03   -0.11670E-06   -0.63370E-06  3000   0.182E-02
   1 F= -.54924953E+03 E0= -.54924953E+03  d E =-.444910E-96
  in kB      -7.31297     0.97736     4.53181     1.87689     0.99662    45.32310
  largest force 1107.4 meV/Å
point 8
DAV:  12    -0.549422411859E+03    0.10793E-05   -0.56971E-06  3496   0.237E-02
   1 F= -.54942241E+03 E0= -.54942241E+03  d E =-.549123-108
  in kB      -2.56249    -2.61950    -1.86506     0.07489     0.37723    39.13001
  largest force 112.2 meV/Å
point 9
DAV:  11    -0.549425139773E+03   -0.17828E-06   -0.35045E-06  2640   0.145E-02
   1 F= -.54942514E+03 E0= -.54942514E+03  d E =-.272563-101
  in kB      -1.90124    -2.34344    -2.23784     0.33539     0.00125    39.43543
  largest force 86.4 meV/Å
point 10
DAV:  10    -0.549426343501E+03   -0.49364E-07   -0.45118E-06  2720   0.134E-02
   1 F= -.54942634E+03 E0= -.54942634E+03  d E =-.250364-103
  in kB      -1.92124    -2.21198    -2.16595     0.36291    -0.08495    39.04668
  largest force 39.2 meV/Å
point 11
DAV:   8    -0.549426833896E+03   -0.14758E-05   -0.13331E-05  4288   0.201E-02
   1 F= -.54942683E+03 E0= -.54942683E+03  d E =-.404820-106
  in kB      -2.18703    -1.94404    -2.09049     0.31963    -0.03177    39.11806
  largest force 21.3 meV/Å
point 12
DAV:   8    -0.549426895055E+03   -0.35324E-06   -0.22844E-06  2600   0.969E-03
   1 F= -.54942690E+03 E0= -.54942690E+03  d E =-.830191-105
  in kB      -2.13942    -2.19343    -2.23402     0.36967    -0.06287    39.12209
  largest force 10.9 meV/Å
```

The last point's cell, positions and forces are:

```
  volume of cell :      502.33
      direct lattice vectors                 reciprocal lattice vectors
     7.294666882 -0.004506396 -0.002298260     0.137109926  0.017224456  0.040733940
    -0.968514412  7.297730361  0.174142401     0.000089319  0.136670457  0.015518129
    -2.662246784 -1.066966915  9.412258807     0.000031827 -0.002524424  0.105967258

 POSITION                                       TOTAL-FORCE (eV/Angst)
 -----------------------------------------------------------------------------------
      0.63156      1.35273      8.30522         0.000563     -0.000202     -0.000086
     -1.80484      6.34954      5.71656        -0.000932      0.004703      0.000644
      0.91094      5.71686      1.12632        -0.001782     -0.000535     -0.001423
     -0.92845      5.88350      2.89876         0.000802     -0.001345     -0.001755
     -0.77990      5.92421      8.33471         0.003354     -0.000839     -0.000834
      5.85690      3.24001      2.88797         0.001069     -0.003035      0.000572
      5.45372      4.80807      0.74602        -0.005429      0.003747      0.003337
      2.69575     -0.51019      8.00211         0.001355      0.000278      0.001698
      1.22684      4.07087      8.31708         0.003145      0.002205      0.000251
      2.77421      3.91177      1.13577         0.002977      0.000811     -0.002847
      1.35350      1.21899      5.30569         0.002786      0.001019     -0.002707
      3.35171      6.59991      0.94641        -0.001840     -0.001718      0.005551
      1.05951      4.08644      3.05534         0.004601     -0.000490     -0.002684
      0.24087      2.91896      0.89154        -0.000696     -0.000268     -0.000540
      3.87926      5.02497      7.71700         0.000699      0.000661      0.004289
     -2.04661      3.24611      5.67353         0.000532      0.002207     -0.005143
      4.83669      2.21382      0.79887         0.000463     -0.000674      0.000505
      3.11226      2.34703      3.23099         0.002943      0.000511     -0.004330
      3.25264      2.30656      7.67043         0.001188      0.001125      0.001369
      0.52651      1.32635      2.81990         0.000690     -0.000447     -0.001315
      2.15904      1.26605      0.84895        -0.001662     -0.000518     -0.000871
     -1.35227      3.17732      8.31575         0.005126     -0.000885     -0.000099
      4.01311      0.58009      5.44330         0.002236      0.003653      0.000212
      6.84378      0.09086      0.75218        -0.002792     -0.001248      0.001354
      5.41244      0.56720      2.88330         0.001375     -0.001744     -0.003351
     -1.93678      0.52887      7.73333         0.001093     -0.000569     -0.001050
      3.88237      5.04811      3.11473         0.003832     -0.001914      0.000058
      1.57069      6.87670      3.29047         0.000697      0.000121     -0.002296
     -2.19803      6.29478      7.43172        -0.002933      0.001369      0.001438
      1.11576     -0.15885      9.24986         0.000709      0.000851     -0.001319
     -0.32873      4.45631      1.80965         0.000273      0.001401      0.000539
      4.18798      3.34245      2.20036        -0.002954      0.001089      0.000419
     -0.36701      4.37968      9.22141        -0.002796     -0.000258      0.002438
      2.48580      5.26909      8.93118         0.004112     -0.001591     -0.002533
      1.63959      2.60706      2.18905         0.000226     -0.000260     -0.001869
      6.35069      1.68411      1.71436        -0.000407      0.000350      0.000426
      1.90026      2.51275      8.89480         0.001131     -0.000061      0.000156
      4.57413      3.43177      7.29098        -0.004047      0.000716      0.000660
      2.79572      0.91349      4.22405        -0.003292     -0.002279      0.003214
      1.19308     -0.08856      1.82209         0.002525     -0.000639      0.000525
      3.67036      0.67703      7.15143        -0.000249     -0.000323      0.000377
     -1.05711      1.52944      8.97881         0.000397      0.000487      0.000743
      4.76384      6.38592      2.12109        -0.001125     -0.001240      0.000502
      2.16700      5.38966      2.52429        -0.003812     -0.001355     -0.002542
     -1.76826      4.78319      4.43519        -0.006277     -0.006354      0.003355
     -1.03491      1.19096      4.73155         0.001112      0.001545      0.002879
      0.73404      5.83487      6.10885        -0.010053      0.000217      0.004104
      1.25631      3.32392      5.67816         0.001068      0.001721     -0.002018
 -----------------------------------------------------------------------------------
    total drift:                               -0.002376     -0.004542      0.004003
```

The levels, in eV, are:

```
on the mesh  k = 0.0000 0.3333 0.5000  highest filled 5.5977  lowest empty 7.9339
on the mesh  k = 0.0000 0.3333 0.0000  highest filled 5.4007  lowest empty 7.9125
```

The gap is 7.9125 − 5.5977 = 2.3148 eV.

Step 4:

```
point 1
DAV:   8    -0.548222881589E+03    0.34988E-06   -0.22582E-05  5584   0.323E-02
   1 F= -.54822288E+03 E0= -.54822288E+03  d E =-.387969E-29
  in kB       9.83495    -2.97436    12.61401    -2.47426    -0.43235   105.22698
  largest force 1340.8 meV/Å
point 2
DAV:  13    -0.548629827682E+03    0.24622E-06   -0.41968E-06  2896   0.208E-02
   1 F= -.54862983E+03 E0= -.54862983E+03  d E =-.114218E-19
  in kB       1.53600    -2.10380     1.03997    -0.16672     0.02449    58.44413
  largest force 268.2 meV/Å
point 3
DAV:  16    -0.548648485901E+03    0.19793E-05   -0.32845E-06  2440   0.184E-02
   1 F= -.54864849E+03 E0= -.54864849E+03  d E =-.115666E-20
  in kB      -2.50135    -2.47624    -2.88886     0.40333     0.38653    52.57733
  largest force 149.2 meV/Å
point 4
DAV:  12    -0.548653764216E+03   -0.11765E-05   -0.20104E-05  4888   0.392E-02
   1 F= -.54865376E+03 E0= -.54865376E+03  d E =-.291226E-22
  in kB      -3.54927    -3.10897    -3.64491     1.04039    -0.83499    45.91297
  largest force 171.1 meV/Å
point 5
DAV:  18    -0.548669567193E+03    0.16836E-06   -0.16364E-06  2944   0.889E-03
   1 F= -.54866957E+03 E0= -.54866957E+03  d E =-.785572E-27
  in kB      -3.19070    -2.74616    -3.90897     0.69522    -0.15224    44.58507
  largest force 163.5 meV/Å
point 6
DAV:  12    -0.548681063901E+03    0.40413E-06   -0.76475E-06  3568   0.243E-02
   1 F= -.54868106E+03 E0= -.54868106E+03  d E =-.102172E-15
  in kB      -1.33089    -1.44604    -3.15569    -0.05901     0.53421    40.57645
  largest force 252.7 meV/Å
point 7
DAV:  11    -0.548685648776E+03   -0.20194E-05   -0.21429E-05  5576   0.261E-02
   1 F= -.54868565E+03 E0= -.54868565E+03  d E =-.559136E-24
  in kB      -1.52018    -2.13582    -2.90348    -0.00409     0.23030    37.20826
  largest force 140.9 meV/Å
point 8
DAV:  12    -0.548686612050E+03   -0.70555E-06   -0.25270E-06  2512   0.165E-02
   1 F= -.54868661E+03 E0= -.54868661E+03  d E =-.345689E-18
  in kB      -2.61992    -1.75334    -0.80040    -0.08172     0.31796    39.07317
  largest force 187.8 meV/Å
point 9
DAV:  20    -0.548690150075E+03    0.37712E-06   -0.57444E-06  3608   0.168E-02
   1 F= -.54869015E+03 E0= -.54869015E+03  d E =-.328154E-16
  in kB      -2.80859    -2.38819    -2.38591     0.41035    -0.25680    37.40976
  largest force 64.3 meV/Å
point 10
DAV:  15    -0.548691287757E+03    0.60325E-06   -0.11707E-05  3712   0.149E-02
   1 F= -.54869129E+03 E0= -.54869129E+03  d E =-.279846E-19
  in kB      -1.97548    -2.07552    -2.58540     0.21281    -0.01108    36.92128
  largest force 76.1 meV/Å
point 11
DAV:  13    -0.548691435677E+03    0.57454E-06   -0.58818E-06  3184   0.244E-02
   1 F= -.54869144E+03 E0= -.54869144E+03  d E =-.653566E-18
  in kB      -1.96368    -1.83394    -2.06507     0.18300     0.10481    36.96356
  largest force 35.2 meV/Å
point 12
DAV:   8    -0.548691792838E+03   -0.76570E-06   -0.36613E-06  2976   0.137E-02
   1 F= -.54869179E+03 E0= -.54869179E+03  d E =-.114014E-17
  in kB      -2.38499    -2.26666    -2.29718     0.29569    -0.07033    37.05070
  largest force 19.6 meV/Å
```

The last point's cell, positions and forces are:

```
  volume of cell :      503.43
      direct lattice vectors                 reciprocal lattice vectors
     7.260524159 -0.003412613 -0.002329072     0.137754258  0.016703056  0.047709784
    -0.972071531  7.322679049  0.243050258     0.000068524  0.136099938  0.014196436
    -3.149520485 -0.982863684  9.437826947     0.000032230 -0.003500829  0.105602770

 POSITION                                       TOTAL-FORCE (eV/Angst)
 -----------------------------------------------------------------------------------
      0.17560      1.45332      8.32303        -0.000479     -0.000341      0.000518
     -2.28248      6.44081      5.80051         0.001869      0.001256     -0.002545
      0.92316      5.71528      1.19567         0.001756      0.000051      0.002139
     -0.95561      5.85637      2.98644         0.002368     -0.001858     -0.001153
     -1.25515      6.03074      8.41634         0.001877      0.000181      0.001521
      5.80001      3.20612      3.00003        -0.001945     -0.004694      0.000271
      5.43121      4.81724      0.82069        -0.000149      0.000018      0.000180
      2.21556     -0.41438      8.02589        -0.006095     -0.003036      0.003132
      0.74346      4.18509      8.39444        -0.001898      0.000688     -0.000728
      2.78318      3.88045      1.11915         0.000828     -0.001391     -0.003368
      0.79853      1.32979      5.34129        -0.000315      0.001028      0.000570
      3.37107      6.63701      0.97920        -0.001898      0.000259     -0.003006
      1.06533      4.06511      3.09501         0.002614      0.000437      0.002162
      0.23556      2.92884      0.93133        -0.001290      0.001693     -0.002362
      3.37172      5.14949      7.82201        -0.002467      0.000721     -0.002774
      4.75481      3.38075      5.73559         0.000235      0.001716     -0.000369
      4.84249      2.21302      0.83892         0.000049     -0.001215      0.001938
      3.06163      2.31706      3.25216         0.002062     -0.001143      0.002383
      2.75680      2.42744      7.73278        -0.001767      0.002462      0.004515
      0.66494      1.30877      2.80621         0.005657     -0.005411      0.000061
      2.16808      1.26176      0.78643        -0.000561     -0.000183      0.002180
     -1.83190      3.28991      8.37598         0.002400      0.002112      0.002400
      3.42206      0.68891      5.46978        -0.004318      0.004074     -0.009230
      6.84602      0.08952      0.76591         0.000281     -0.002207     -0.005283
      5.42684      0.53750      2.89411         0.001112      0.004751     -0.000998
     -2.39269      0.65015      7.69970         0.003177      0.004835      0.004682
      3.81200      5.05823      3.13118         0.000758     -0.003122      0.000637
      1.49169      6.89851      3.37331        -0.002009      0.002698      0.007057
     -2.67158      6.40901      7.51423        -0.007378     -0.000745     -0.003745
      0.64141     -0.06327      9.27063         0.016985     -0.002449     -0.009397
     -0.34720      4.45082      1.91194         0.002480     -0.001081     -0.000078
      4.15792      3.32362      2.25013        -0.001021      0.000915     -0.004829
     -0.84885      4.47829      9.31483         0.003435     -0.000400      0.002102
      1.98266      5.37775      9.04236         0.000710      0.004128     -0.001245
      1.66829      2.64307      2.12657        -0.006593     -0.005549      0.001499
      6.35554      1.68066      1.79261         0.000767     -0.004948      0.007475
      1.40664      2.61818      8.97312         0.003790     -0.003813     -0.001823
      4.06234      3.56771      7.35149        -0.000893     -0.000836     -0.004261
      2.19854      0.99171      4.17536         0.000963      0.004403     -0.001722
      1.21305     -0.09631      1.75681        -0.004682     -0.000765      0.000042
      3.14991      0.80735      7.18132        -0.001097     -0.000717      0.002682
     -1.51757      1.63058      8.97964        -0.002036     -0.002563      0.000916
      4.74456      6.39273      2.17900        -0.001989      0.001559      0.003174
      2.10314      5.42997      2.65643         0.000892     -0.000470      0.002023
     -1.93830      4.90180      4.56270        -0.003676      0.009731      0.002234
     -1.67496      1.28944      4.85185        -0.001330     -0.012431     -0.002668
      0.33540      5.89123      6.29966         0.007861      0.006302     -0.005495
      0.75521      3.40832      5.65359        -0.009039      0.005350      0.008586
 -----------------------------------------------------------------------------------
    total drift:                                0.014463     -0.002112     -0.008375
```

The levels, in eV, are:

```
on the mesh  k = 0.0000 0.3333 0.5000  highest filled 5.4300  lowest empty 7.9026
on the mesh  k = 0.0000 0.3333 0.0000  highest filled 5.2782  lowest empty 7.8728
```

The gap is 7.8728 − 5.4300 = 2.4428 eV.

The table follows the longest of each kind of bond that the unstrained crystal has, which are the contacts within 1.2 times an atom's nearest distance and under 1 Å longer than the sum of the covalent radii, or else under 1.1 times that sum, counting only a cation's distances to anions. Together, the steps are:

| strain (%) | stress (GPa) | energy (meV/atom) | volume (Å³/atom) | space group | gap on the mesh (eV) | longest Al–O (Å) | longest Hg–O (Å) | longest Sc–O (Å) | longest Y–O (Å) |
| --- | --- | --- | --- | --- | --- | --- | --- | --- | --- |
| 0.00 | 0.008 | 0.00 | 10.425 | P1 | 3.040 | 2.114 | 2.753 | 2.174 | 2.540 |
| 5.35 | 2.202 | 3.97 | 10.405 | P1 | 2.584 | 2.130 | 2.654 | 2.139 | 2.451 |
| 10.73 | 3.886 | 15.04 | 10.438 | P1 | 2.414 | 2.583 | 2.912 | 2.277 | 2.435 |
| 16.10 | 3.912 | 25.47 | 10.465 | P1 | 2.315 | 2.961 | 3.123 | 3.223 | 2.477 |
| 21.33 | 3.705 | 40.78 | 10.488 | P1 | 2.443 | 3.503 | 3.052 | 3.446 | 3.108 |

In the relaxed steps the other five stresses stay within 0.027 GPa of the unstrained cell's. The first step's rise in stress over its strain is 41.0 GPa, where the elastic tensor, calculated separately, gives 43.2 for a very small one. The work of a step is the mean of stress times volume at its two ends, times its logarithmic strain, summed over the components. Up to step 3 that comes to 28.0 meV per atom, against a rise in energy of 25.5.

The highest stress is 3.91 GPa, at step 3, so the peak lies at a strain between 10.7 and 21.3%. If the curve bends downwards, no step rises by more than the one before it, so the peak is at most 2 × 3.886 − 2.202 = 5.57 GPa. The strength is then 3.91 to 5.57 GPa. At step 4 the bond that has stretched most in proportion, which need not be the longest, is Al–O, from 2.01 Å at rest to 3.50. By the last relaxed step a new bond has formed, Sc–O, from 3.28 Å at rest to 2.09, so the structure is rearranging and not only stretching. A contact that was no bond at rest counts as a new one once it comes from beyond 1.25 to within 1.15 times its atom's nearest distance at rest, or from beyond 1.5 to within 1.2, if it is then under 1 Å longer than the sum of the covalent radii.

### All the loads

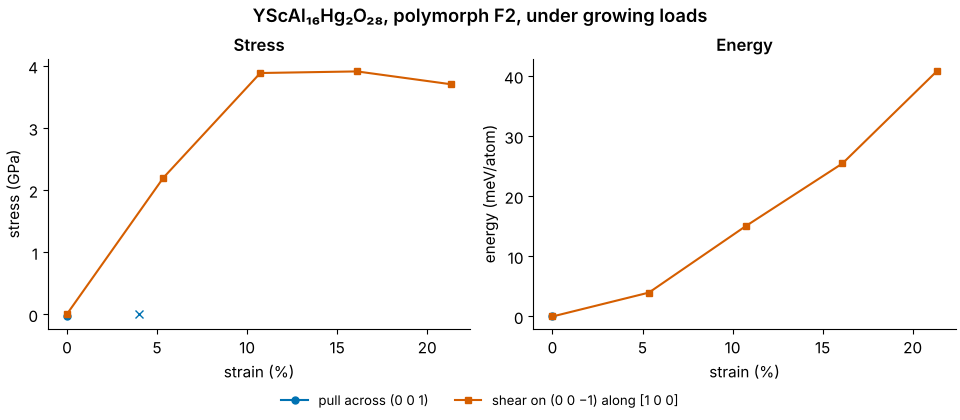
The stress (left) and the energy (right) of polymorph F2 along each load, with the other strains and the atoms relaxed at every step. A curve's peak, which lies near its highest point, is its ideal strength. A curve that ends without a peak gives only a lower bound on its strength. A cross at zero stress marks the strain of a further step, which isn't drawn since its atoms didn't settle.

In the pull across (0 0 1), the atoms were still moving when the last step stopped, with a force of 354 meV/Å. By then the volume had changed by +3.8% in that step and one Y–O contact had come from 2.88 Å at rest to a bond's 2.52, so the structure may have been changing into another. These strengths are for a perfect crystal at 0 K, with its symmetry kept, and along these loads alone. The weakest direction may be another, and vibrations and flaws would lower them all. Their ranges come from the steps' size alone, and leave out the k-mesh and the functional's error.
